# Simulated properties of Cs15Na3Nb2V2AsPO24, polymorph S236

The nominal charges in Cs15Na3Nb2V2AsPO24 are Cs +1, Na +1, Nb +5, V +5, As +5, P +5 and O -2. A structure search gave the polymorphs and their orderings their names. “The learned potential” is the interatomic potential of that search. Our DFT code, like VASP, is a plane-wave DFT code. These logs supplement a report on the compound, whose other calculations supply the inputs that aren't derived here.

S236, an ordered state, as relaxed in r²SCAN+rVV10 with no U, in fractional coordinates:
P1; a 8.491, b 8.579, c 14.526, α 106.8, β 90.6, γ 90.9
Cs 0.508 0.596 0.178
Cs 0.529 0.088 0.139
Cs 0.811 0.309 0.003
Cs 0.217 0.390 0.322
Cs 0.494 0.909 0.839
Cs 0.992 0.731 0.501
Cs 0.495 0.411 0.838
Cs 0.799 0.531 0.677
Cs 0.198 0.685 0.009
Cs 0.006 0.914 0.837
Cs 0.499 0.265 0.497
Cs 0.007 0.065 0.151
Cs 0.505 0.727 0.510
Cs 0.776 0.957 0.343
Cs 0.196 0.131 0.663
Na 0.990 0.270 0.486
Na 0.008 0.412 0.835
Na 0.956 0.577 0.209
Nb 0.744 0.077 0.667
Nb 0.249 0.907 0.321
V 0.255 0.250 0.002
V 0.751 0.741 0.001
As 0.253 0.587 0.668
P 0.738 0.437 0.330
O 0.560 0.390 0.325
O 0.124 0.085 0.376
O 0.833 0.607 0.902
O 0.233 0.050 0.999
O 0.182 0.274 0.896
O 0.756 0.622 0.341
O 0.155 0.373 0.098
O 0.815 0.399 0.418
O 0.552 0.709 0.999
O 0.452 0.298 0.011
O 0.772 0.862 0.664
O 0.450 0.558 0.673
O 0.224 0.783 0.669
O 0.784 0.936 0.995
O 0.175 0.457 0.565
O 0.832 0.716 0.106
O 0.532 0.114 0.662
O 0.165 0.550 0.764
O 0.819 0.345 0.235
O 0.440 0.926 0.386
O 0.287 0.900 0.196
O 0.844 0.121 0.563
O 0.143 0.715 0.320
O 0.828 0.211 0.781
Cs has 4 to 8 O at 2.86–3.58 Å (uncounted ones from 3.48); Na has 4 or 5 O at 2.22–2.65 Å; Nb has 4 O at 1.84–1.87 Å; V has 4 O at 1.70–1.74 Å; As has 4 O at 1.70–1.71 Å; P has 4 O at 1.55 Å.
By those neighbours, the Cs polyhedra share corners, edges and faces with one another and form a three-dimensional network; no two Na share an anion; no two Nb share an anion; no two V share an anion; no two As share an anion; no two P share an anion. All the bonds between cations and anions together form a three-dimensional network.

A calculation below may use another cell or other axes, or relax the structure again.

## Thermal expansion and heat capacity of polymorph S236

The phonons here are calculated in the learned interatomic potential that was used for the structure search.

A harmonic crystal doesn't expand. A real one does because its frequencies change with strain, so that straining it can lower the phonons' free energy at the cost of some elastic energy. Two routes are taken. The first expands to first order about the static structure, which gives every direction. The second finds the least of the free energy over several volumes, which also gives the bulk modulus against temperature, but it keeps the static shape of the cell at each volume. Neither includes the change of frequency that the phonons' own amplitudes bring.

### Polymorph S236

The structure (P1, 48 atoms) was taken from DFT and relaxed again in the learned potential, since phonons need a structure at rest in the forces that are used. Its volume went from 21.101 to 21.095 Å³ per atom, a change of 0.0%, and the furthest that an atom moved within the cell was 0.041 Å. The conventional cell is then a = 8.507, b = 8.589 and c = 14.480 Å, with α = 106.8°, β = 90.6° and γ = 90.9°.

The force constants come from moving each of the 48 atoms of the primitive cell by ±0.02 Å along three axes, in a supercell of 2016 atoms whose shortest repeat is 36.8 Å. On a mesh of 8×8×6 wave vectors, which avoids Γ, the frequencies reach 30.94 THz and average 8.27 THz. As interpolated, the lowest is imaginary, at 0.05i THz, and the 0.00% of the modes that are imaginary or under 0.1 THz are left out of every sum.

The mesh's modes are spread as follows, per atom of the crystal. Each mode is divided among the elements by their shares of its kinetic energy.

| Frequency (THz) | All | O | Na | P | V | As | Nb | Cs |
| --- | --- | --- | --- | --- | --- | --- | --- | --- |
| 0.00 to 1.03 | 0.1151 | 0.0145 | 0.0018 | 0.0010 | 0.0019 | 0.0018 | 0.0032 | 0.0908 |
| 1.03 to 2.06 | 0.5844 | 0.0639 | 0.0065 | 0.0025 | 0.0069 | 0.0065 | 0.0123 | 0.4859 |
| 2.06 to 3.09 | 0.4351 | 0.1079 | 0.0088 | 0.0021 | 0.0130 | 0.0091 | 0.0194 | 0.2748 |
| 3.09 to 4.13 | 0.3188 | 0.1819 | 0.0175 | 0.0049 | 0.0168 | 0.0106 | 0.0301 | 0.0570 |
| 4.13 to 5.16 | 0.2447 | 0.1677 | 0.0180 | 0.0073 | 0.0131 | 0.0049 | 0.0091 | 0.0245 |
| 5.16 to 6.19 | 0.0309 | 0.0102 | 0.0160 | 0.0009 | 0.0018 | 0.0003 | 0.0005 | 0.0013 |
| 6.19 to 7.22 | 0.0965 | 0.0174 | 0.0734 | 0.0010 | 0.0008 | 0.0006 | 0.0020 | 0.0013 |
| 7.22 to 8.25 | 0.0494 | 0.0127 | 0.0336 | 0.0002 | 0.0011 | 0.0005 | 0.0010 | 0.0003 |
| 8.25 to 9.28 | 0.1250 | 0.1103 | 0.0032 | 0.0001 | 0.0002 | 0.0002 | 0.0105 | 0.0004 |
| 9.28 to 10.32 | 0.2083 | 0.1885 | 0.0062 | 0.0001 | 0.0019 | 0.0003 | 0.0108 | 0.0005 |
| 10.32 to 11.35 | 0.1042 | 0.0832 | 0.0008 | 0.0000 | 0.0196 | 0.0003 | 0.0001 | 0.0002 |
| 11.35 to 12.38 | 0.0982 | 0.0802 | 0.0011 | 0.0001 | 0.0039 | 0.0127 | 0.0001 | 0.0001 |
| 12.38 to 13.41 | 0.0268 | 0.0249 | 0.0002 | 0.0000 | 0.0000 | 0.0016 | 0.0000 | 0.0000 |
| 16.50 to 17.54 | 0.0625 | 0.0479 | 0.0001 | 0.0144 | 0.0000 | 0.0000 | 0.0000 | 0.0000 |
| 21.66 to 22.69 | 0.1075 | 0.0843 | 0.0000 | 0.0000 | 0.0015 | 0.0002 | 0.0213 | 0.0000 |
| 22.69 to 23.73 | 0.0416 | 0.0302 | 0.0000 | 0.0000 | 0.0078 | 0.0003 | 0.0032 | 0.0000 |
| 23.73 to 24.76 | 0.1675 | 0.1320 | 0.0001 | 0.0001 | 0.0246 | 0.0098 | 0.0008 | 0.0000 |
| 24.76 to 25.79 | 0.1000 | 0.0867 | 0.0001 | 0.0000 | 0.0100 | 0.0026 | 0.0005 | 0.0000 |
| 26.82 to 27.85 | 0.0208 | 0.0208 | 0.0000 | 0.0000 | 0.0000 | 0.0000 | 0.0000 | 0.0000 |
| 29.92 to 30.95 | 0.0625 | 0.0346 | 0.0000 | 0.0278 | 0.0000 | 0.0000 | 0.0000 | 0.0000 |

#### Heat capacity and entropy

With x = hν/kT, a mode adds k·x²eˣ/(eˣ − 1)² to the heat capacity, k[x/(eˣ − 1) − ln(1 − e⁻ˣ)] to the entropy, and hν/2 + kT ln(1 − e⁻ˣ) to the free energy. These are averaged over the mesh, and given per atom. The mean square frequency is 136.81 THz², which corresponds to a Debye temperature of (h/k)·√(5⟨ν²⟩/3) = 725 K.

| T (K) | Free energy (meV) | Energy (meV) | Entropy (k) | Cv (k) | Cv (J/(g K)) |
| --- | --- | --- | --- | --- | --- |
| 0 | 51.31 | 51.31 | 0.0000 | 0.0000 | 0.0000 |
| 30 | 51.04 | 51.91 | 0.3353 | 0.6278 | 0.0882 |
| 40 | 50.66 | 52.56 | 0.5505 | 0.8715 | 0.1225 |
| 50 | 50.09 | 53.40 | 0.7668 | 1.0671 | 0.1499 |
| 75 | 47.89 | 56.10 | 1.2706 | 1.4159 | 0.1990 |
| 100 | 44.66 | 59.42 | 1.7126 | 1.6564 | 0.2328 |
| 125 | 40.55 | 63.19 | 2.1025 | 1.8370 | 0.2581 |
| 150 | 35.63 | 67.31 | 2.4505 | 1.9789 | 0.2781 |
| 200 | 23.74 | 76.32 | 3.0508 | 2.1929 | 0.3081 |
| 250 | 9.48 | 86.13 | 3.5580 | 2.3512 | 0.3304 |
| 300 | −6.82 | 96.53 | 3.9979 | 2.4731 | 0.3475 |
| 350 | −24.90 | 107.40 | 4.3865 | 2.5678 | 0.3608 |
| 400 | −44.56 | 118.63 | 4.7344 | 2.6418 | 0.3712 |
| 450 | −65.65 | 130.14 | 5.0491 | 2.6998 | 0.3794 |
| 500 | −88.03 | 141.88 | 5.3360 | 2.7458 | 0.3858 |
| 600 | −136.26 | 165.85 | 5.8429 | 2.8124 | 0.3952 |
| 700 | −188.53 | 190.29 | 6.2800 | 2.8567 | 0.4014 |
| 800 | −244.34 | 215.04 | 6.6636 | 2.8874 | 0.4057 |
| 900 | −303.26 | 240.02 | 7.0050 | 2.9094 | 0.4088 |
| 1000 | −364.97 | 265.17 | 7.3124 | 2.9256 | 0.4111 |

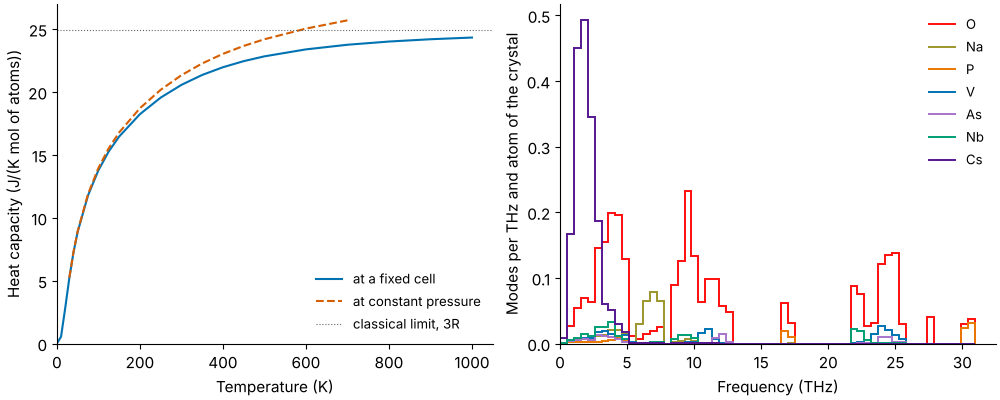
The lattice's heat capacity in S236 (left), and the density of the phonons from which it comes, divided among the elements by their shares of each mode's kinetic energy (right). The curve at constant pressure ends before the strain from warming passes 1.7% in the mean or 3% in one direction.

#### Stiffness

The cell was strained by ±0.6% in each of the six Voigt directions, with shears as engineering strains, and its atoms were relaxed each time. x, y and z are the Cartesian axes in which the conventional cell's unit vectors are a = (1.000, 0.000, 0.000), b = (−0.016, 1.000, 0.000), c = (−0.011, −0.289, 0.957). Stresses are in GPa, and positive in tension.

| Strain | xx | yy | zz | yz | xz | xy | Energy (meV/atom) | Largest shift (Å) |
| --- | --- | --- | --- | --- | --- | --- | --- | --- |
| +xx | 0.284 | 0.164 | 0.171 | −0.002 | −0.004 | 0.001 | 0.115 | 0.023 |
| −xx | −0.304 | −0.170 | −0.178 | 0.004 | 0.005 | −0.001 | 0.120 | 0.020 |
| +yy | 0.164 | 0.274 | 0.170 | −0.001 | 0.000 | −0.001 | 0.111 | 0.022 |
| −yy | −0.170 | −0.290 | −0.177 | 0.000 | 0.001 | 0.002 | 0.114 | 0.023 |
| +zz | 0.170 | 0.169 | 0.265 | −0.001 | −0.001 | 0.007 | 0.107 | 0.018 |
| −zz | −0.178 | −0.178 | −0.280 | 0.000 | 0.005 | −0.006 | 0.111 | 0.018 |
| +yz | −0.005 | −0.002 | −0.002 | 0.108 | 0.002 | −0.004 | 0.044 | 0.022 |
| −yz | 0.001 | −0.001 | 0.000 | −0.107 | −0.002 | 0.005 | 0.044 | 0.024 |
| +xz | −0.006 | −0.003 | −0.004 | 0.002 | 0.107 | −0.011 | 0.044 | 0.020 |
| −xz | 0.003 | −0.001 | 0.001 | −0.002 | −0.105 | 0.012 | 0.043 | 0.022 |
| +xy | 0.000 | −0.003 | 0.005 | −0.005 | −0.011 | 0.104 | 0.043 | 0.014 |
| −xy | −0.002 | 0.001 | −0.007 | 0.005 | 0.012 | −0.103 | 0.042 | 0.014 |

Each column of the stiffness is the difference between two such stresses over 0.012. So C₁₁ = (0.284 − (−0.304))/0.012 = 49.0 GPa. Making the matrix symmetric and giving it the relaxed structure's symmetry changes no entry by more than 0.1 GPa.

| C (GPa) | xx | yy | zz | yz | xz | xy |
| --- | --- | --- | --- | --- | --- | --- |
| xx | 49.0 | 27.8 | 29.0 | −0.5 | −0.8 | 0.2 |
| yy | 27.8 | 47.0 | 29.0 | −0.1 | −0.1 | −0.3 |
| zz | 29.0 | 29.0 | 45.4 | −0.1 | −0.4 | 1.0 |
| yz | −0.5 | −0.1 | −0.1 | 17.9 | 0.3 | −0.8 |
| xz | −0.8 | −0.1 | −0.4 | 0.3 | 17.7 | −1.9 |
| xy | 0.2 | −0.3 | 1.0 | −0.8 | −1.9 | 17.3 |

Its least eigenvalue is 15.2 GPa, so it resists every strain. Its inverse is the compliance S, and one over the sum of S's upper left nine entries is the static bulk modulus under even pressure, 34.7 GPa.

#### Grüneisen parameters

The force constants were calculated again in each of the twelve strained cells. A mode with eigenvector e and angular frequency ω then has γᵢ = −⟨e|∂D/∂εᵢ|e⟩/(2ω²) = −∂ln ω/∂εᵢ, where D is the dynamical matrix, and its volume parameter is the mean of γ along x, y and z. The optical modes at Γ are these. Modes within 0.005 THz share their mean. No separate long-range electric term is added to the phonons, so the splitting of longitudinal from transverse optical modes is missing at Γ and rough near it.

| Mode | THz | Mostly | γ xx | γ yy | γ zz | γ volume |
| --- | --- | --- | --- | --- | --- | --- |
| 4 | 0.76 | Cs 85% | 5.49 | 2.57 | 5.31 | 4.46 |
| 5 | 0.77 | Cs 85% | 0.42 | 2.39 | 5.73 | 2.85 |
| 6 | 0.97 | Cs 65% | 3.70 | 3.49 | 4.76 | 3.98 |
| 7 | 1.03 | Cs 80% | 2.52 | 0.25 | 0.62 | 1.13 |
| 8 | 1.09 | Cs 80% | 1.98 | 1.26 | 2.11 | 1.78 |
| 9 | 1.18 | Cs 75% | 3.65 | 2.62 | 3.49 | 3.25 |
| 10 | 1.22 | Cs 81% | 3.92 | 2.01 | 4.04 | 3.32 |
| 11 | 1.27 | Cs 89% | 3.29 | 5.32 | 2.67 | 3.76 |
| 12 | 1.32 | Cs 76% | 3.22 | 4.73 | 3.93 | 3.96 |
| 13 | 1.34 | Cs 84% | 3.64 | 3.87 | 3.05 | 3.52 |
| 14 | 1.35 | Cs 88% | 0.43 | 2.23 | 1.86 | 1.50 |
| 15 | 1.39 | Cs 86% | 2.31 | 2.48 | 2.72 | 2.50 |
| 16 | 1.46 | Cs 94% | 3.11 | 2.86 | 3.22 | 3.06 |
| 17 | 1.48 | Cs 90% | 3.48 | 2.19 | 2.23 | 2.63 |
| 18 | 1.50 | Cs 90% | 3.43 | 2.48 | 3.01 | 2.97 |
| 19 | 1.55 | Cs 89% | 2.57 | 3.24 | 2.26 | 2.69 |
| 20 | 1.57 | Cs 91% | 1.89 | 3.94 | 2.22 | 2.68 |
| 21 | 1.64 | Cs 86% | 2.77 | 1.58 | 2.09 | 2.15 |
| 22 | 1.65 | Cs 77% | 2.21 | 3.06 | 2.33 | 2.53 |
| 23 | 1.65 | Cs 91% | 2.05 | 1.56 | 2.35 | 1.99 |
| 24 | 1.68 | Cs 81% | 1.96 | 2.29 | 2.28 | 2.17 |
| 25 | 1.73 | Cs 78% | 3.21 | 2.27 | 2.96 | 2.81 |
| 26 | 1.75 | Cs 72% | 0.94 | 1.55 | 1.33 | 1.27 |
| 27 | 1.79 | Cs 85% | 2.19 | 2.30 | 1.19 | 1.89 |
| 28 | 1.80 | Cs 82% | 1.79 | 2.74 | 1.99 | 2.17 |
| 29 | 1.84 | Cs 84% | 1.93 | 1.89 | 2.74 | 2.19 |
| 30 | 1.88 | Cs 90% | 1.57 | 2.00 | 2.26 | 1.94 |
| 31 | 1.90 | Cs 82% | 1.51 | 1.32 | 1.90 | 1.58 |
| 32 | 1.96 | Cs 81% | 2.28 | 1.33 | 2.28 | 1.96 |
| 33 | 1.99 | Cs 83% | 2.28 | 2.30 | 1.70 | 2.09 |
| 34 | 2.01 | Cs 69% | 2.81 | 1.64 | 1.87 | 2.11 |
| 35 | 2.08 | Cs 73% | 1.37 | 1.92 | 2.20 | 1.83 |
| 36 | 2.10 | Cs 77% | 1.70 | 1.88 | 1.56 | 1.72 |
| 37 | 2.17 | Cs 82% | 1.78 | 1.49 | 1.62 | 1.63 |
| 38 | 2.20 | Cs 75% | 1.33 | 1.34 | 1.92 | 1.53 |
| 39 | 2.23 | Cs 83% | 1.83 | 1.43 | 1.78 | 1.68 |
| 40 | 2.25 | Cs 88% | 1.60 | 2.41 | 1.91 | 1.98 |
| 41 | 2.31 | Cs 81% | 2.17 | 1.61 | 1.59 | 1.79 |
| 42 | 2.41 | Cs 78% | 1.54 | 2.00 | 2.60 | 2.05 |
| 43 | 2.42 | Cs 73% | 1.43 | 2.00 | 2.13 | 1.85 |
| 44 | 2.50 | Cs 68% | 1.58 | 1.12 | 2.01 | 1.57 |
| 45 | 2.57 | Cs 60% | 2.07 | 2.11 | 2.13 | 2.10 |
| 46 | 2.60 | Cs 52% | 2.07 | 1.82 | 3.13 | 2.34 |
| 47 | 2.62 | Cs 69% | 1.43 | 1.49 | 1.69 | 1.54 |
| 48 | 2.67 | Cs 46% | 2.33 | 3.33 | 1.98 | 2.55 |
| 49 | 2.77 | Cs 56% | 2.71 | 2.02 | 2.11 | 2.28 |
| 50 | 2.81 | Cs 45% | 3.26 | 1.82 | 2.00 | 2.36 |
| 51 | 2.82 | Cs 55% | 3.13 | 2.24 | 1.82 | 2.40 |
| 52 | 2.87 | Cs 46% | 3.34 | 2.64 | 2.37 | 2.78 |
| 53 | 2.91 | O 43% | 1.74 | 3.00 | 2.31 | 2.35 |
| 54 | 3.04 | O 51% | 3.82 | 2.48 | 3.01 | 3.10 |
| 55 | 3.05 | O 48% | 2.53 | 1.85 | 2.25 | 2.21 |
| 56 | 3.05 | O 51% | 2.20 | 2.73 | 2.69 | 2.54 |
| 57 | 3.16 | O 51% | 2.22 | 1.95 | 2.33 | 2.16 |
| 58 | 3.18 | O 58% | 1.94 | 2.23 | 1.64 | 1.94 |
| 59 | 3.22 | O 62% | 2.41 | 2.12 | 2.38 | 2.30 |
| 60 | 3.41 | O 47% | 1.52 | 2.20 | 2.05 | 1.92 |
| 61 | 3.43 | O 45% | 1.66 | 1.92 | 2.19 | 1.92 |
| 62 | 3.55 | O 57% | 1.57 | 1.59 | 2.28 | 1.81 |
| 63 | 3.60 | O 62% | 1.99 | 2.78 | 2.00 | 2.26 |
| 64 | 3.64 | O 63% | 1.69 | 2.00 | 2.26 | 1.98 |
| 65 | 3.74 | O 53% | 1.44 | 2.23 | 2.53 | 2.07 |
| 66 | 3.78 | O 49% | 1.64 | 2.18 | 1.40 | 1.74 |
| 67 | 3.81 | O 64% | 1.44 | 2.26 | 2.15 | 1.95 |
| 68 | 3.88 | O 64% | 1.76 | 1.32 | 2.28 | 1.79 |
| 69 | 3.93 | O 63% | 1.19 | 1.44 | 2.37 | 1.67 |
| 70 | 4.05 | O 73% | 1.94 | 1.94 | 2.46 | 2.11 |
| 71 | 4.12 | O 50% | 2.02 | 1.72 | 1.92 | 1.89 |
| 72 | 4.13 | O 51% | 1.43 | 1.21 | 2.30 | 1.65 |
| 73 | 4.28 | O 71% | 1.81 | 1.57 | 2.31 | 1.90 |
| 74 | 4.31 | O 79% | 1.83 | 1.83 | 1.89 | 1.85 |
| 75 | 4.43 | O 76% | 1.83 | 1.82 | 2.07 | 1.91 |
| 76 | 4.53 | O 65% | 1.54 | 1.85 | 2.16 | 1.85 |
| 77 | 4.62 | O 75% | 1.29 | 1.68 | 1.97 | 1.65 |
| 78 | 4.65 | O 69% | 1.67 | 1.28 | 1.92 | 1.63 |
| 79 | 4.81 | O 64% | 1.70 | 1.20 | 1.99 | 1.63 |
| 80 | 4.85 | O 82% | 1.22 | 1.39 | 2.16 | 1.59 |
| 81 | 4.93 | O 71% | 1.29 | 1.19 | 1.84 | 1.44 |
| 82 | 5.30 | O 62% | 1.33 | 1.27 | 1.41 | 1.34 |
| 83 | 5.91 | Na 73% | 1.76 | 0.89 | 0.08 | 0.91 |
| 84 | 6.39 | Na 75% | 1.72 | 1.29 | 0.19 | 1.07 |
| 85 | 6.69 | Na 82% | 1.62 | 1.62 | 1.65 | 1.63 |
| 86 | 6.72 | Na 73% | 1.51 | 1.31 | 0.74 | 1.19 |
| 87 | 6.79 | Na 73% | 1.77 | 1.86 | 0.82 | 1.48 |
| 88 | 7.14 | Na 77% | 1.59 | 1.68 | 2.13 | 1.80 |
| 89 | 7.42 | Na 65% | 0.96 | 0.98 | 0.88 | 0.94 |
| 90 | 7.50 | Na 70% | 1.69 | 1.20 | 0.91 | 1.27 |
| 91 | 8.42 | O 98% | 0.26 | 0.29 | 0.28 | 0.28 |
| 92 | 8.77 | O 89% | 0.44 | 0.24 | 0.35 | 0.34 |
| 93 | 8.85 | O 78% | 0.22 | 0.14 | 0.15 | 0.17 |
| 94 | 8.86 | O 86% | 0.22 | 0.14 | 0.15 | 0.17 |
| 95 | 9.13 | O 81% | 0.06 | 0.04 | 0.36 | 0.15 |
| 96 | 9.18 | O 95% | 0.39 | 0.78 | 0.11 | 0.43 |
| 97 | 9.38 | O 81% | 0.21 | 0.48 | 0.39 | 0.36 |
| 98 | 9.47 | O 92% | 0.44 | 0.42 | 0.33 | 0.40 |
| 99 | 9.55 | O 94% | 0.25 | 0.30 | 0.54 | 0.37 |
| 100 | 9.59 | O 99% | 0.38 | 0.33 | 0.36 | 0.36 |
| 101 | 9.62 | O 96% | 0.35 | 0.23 | 0.48 | 0.35 |
| 102 | 9.77 | O 80% | 0.36 | 0.34 | 0.49 | 0.40 |
| 103 | 9.81 | O 82% | 0.48 | 0.30 | 0.33 | 0.37 |
| 104 | 9.86 | O 90% | 0.27 | 0.28 | 0.49 | 0.35 |
| 105 | 9.99 | O 94% | 0.27 | 0.31 | 0.45 | 0.34 |
| 106 | 10.14 | O 95% | 0.33 | 0.39 | 0.40 | 0.37 |
| 107 | 10.54 | O 81% | 0.22 | 0.24 | 0.11 | 0.19 |
| 108 | 10.84 | O 77% | 0.07 | 0.25 | 0.07 | 0.13 |
| 109 | 10.88 | O 80% | 0.19 | 0.02 | 0.35 | 0.19 |
| 110 | 11.21 | O 78% | 0.36 | 0.24 | 0.27 | 0.29 |
| 111 | 11.28 | O 80% | 0.26 | 0.30 | 0.47 | 0.34 |
| 112 | 11.49 | O 80% | 0.32 | 0.26 | 0.29 | 0.29 |
| 113 | 11.63 | O 78% | 0.16 | 0.14 | 0.10 | 0.13 |
| 114 | 11.77 | O 93% | 0.16 | 0.11 | 0.30 | 0.19 |
| 115 | 11.91 | O 79% | 0.07 | 0.09 | 0.33 | 0.16 |
| 116 | 12.38 | O 75% | 0.34 | 0.31 | 0.27 | 0.31 |
| 117 | 12.59 | O 99% | 0.26 | 0.27 | 0.24 | 0.26 |
| 118 | 16.53 | O 76% | 0.07 | 0.05 | 0.19 | 0.10 |
| 119 | 16.87 | O 76% | 0.16 | 0.18 | 0.13 | 0.16 |
| 120 | 17.30 | O 76% | 0.19 | 0.20 | 0.17 | 0.19 |
| 121 | 21.68 | O 78% | 0.36 | 0.55 | 0.39 | 0.43 |
| 122 | 21.96 | O 78% | 0.51 | 0.44 | 0.28 | 0.41 |
| 123 | 22.09 | O 79% | 0.34 | 0.45 | 0.36 | 0.38 |
| 124 | 22.16 | O 79% | 0.39 | 0.48 | 0.36 | 0.41 |
| 125 | 22.39 | O 79% | 0.47 | 0.32 | 0.38 | 0.39 |
| 126 | 22.80 | O 80% | 0.36 | 0.32 | 0.44 | 0.37 |
| 127 | 23.26 | O 67% | 0.17 | 0.15 | 0.26 | 0.19 |
| 128 | 23.81 | O 69% | 0.22 | 0.42 | 0.19 | 0.28 |
| 129 | 23.86 | O 71% | 0.27 | 0.23 | 0.21 | 0.24 |
| 130 | 23.96 | O 72% | 0.43 | 0.29 | 0.22 | 0.31 |
| 131 | 24.08 | O 81% | 0.30 | 0.43 | 0.21 | 0.31 |
| 132 | 24.18 | O 84% | 0.50 | 0.27 | 0.24 | 0.34 |
| 133 | 24.31 | O 72% | 0.34 | 0.29 | 0.25 | 0.29 |
| 134 | 24.32 | O 81% | 0.30 | 0.31 | 0.27 | 0.29 |
| 135 | 24.58 | O 81% | 0.35 | 0.37 | 0.30 | 0.34 |
| 136 | 24.67 | O 87% | 0.37 | 0.31 | 0.25 | 0.31 |
| 137 | 24.92 | O 86% | 0.53 | 0.26 | 0.20 | 0.33 |
| 138 | 24.97 | O 97% | 0.38 | 0.32 | 0.30 | 0.34 |
| 139 | 25.09 | O 98% | 0.33 | 0.34 | 0.37 | 0.34 |
| 140 | 25.33 | O 79% | 0.31 | 0.29 | 0.27 | 0.29 |
| 141 | 27.75 | O 100% | 0.25 | 0.26 | 0.27 | 0.26 |
| 142 | 29.98 | O 56% | 0.29 | 0.35 | 0.33 | 0.32 |
| 143 | 30.35 | O 55% | 0.29 | 0.16 | 0.15 | 0.20 |
| 144 | 30.72 | O 55% | 0.20 | 0.26 | 0.34 | 0.27 |

Over the whole mesh, with the branches numbered by frequency at each wave vector:

| Branch | Range (THz) | Mean γ | Its standard deviation | Heat capacity at 300 K (k) | Mostly |
| --- | --- | --- | --- | --- | --- |
| 1 | 0.05i to 0.78 | 3.14 | 1.11 | 0.994 | Cs 76% |
| 2 | 0.17 to 0.86 | 2.50 | 0.90 | 0.999 | Cs 77% |
| 3 | 0.37 to 0.98 | 2.96 | 0.80 | 0.999 | Cs 79% |
| 4 | 0.69 to 1.01 | 2.96 | 0.68 | 0.998 | Cs 81% |
| 5 | 0.80 to 1.06 | 2.68 | 0.65 | 0.998 | Cs 81% |
| 6 | 0.88 to 1.11 | 2.46 | 0.67 | 0.998 | Cs 80% |
| 7 | 0.93 to 1.16 | 2.57 | 0.58 | 0.998 | Cs 81% |
| 8 | 1.04 to 1.19 | 2.65 | 0.55 | 0.997 | Cs 82% |
| 9 | 1.13 to 1.23 | 2.77 | 0.56 | 0.997 | Cs 83% |
| 10 | 1.18 to 1.28 | 2.90 | 0.53 | 0.997 | Cs 84% |
| 11 | 1.23 to 1.31 | 3.04 | 0.47 | 0.997 | Cs 85% |
| 12 | 1.26 to 1.33 | 3.10 | 0.44 | 0.996 | Cs 86% |
| 13 | 1.30 to 1.37 | 3.00 | 0.38 | 0.996 | Cs 86% |
| 14 | 1.33 to 1.40 | 2.87 | 0.40 | 0.996 | Cs 86% |
| 15 | 1.37 to 1.44 | 2.76 | 0.37 | 0.996 | Cs 85% |
| 16 | 1.40 to 1.48 | 2.68 | 0.31 | 0.996 | Cs 85% |
| 17 | 1.42 to 1.51 | 2.68 | 0.33 | 0.995 | Cs 86% |
| 18 | 1.45 to 1.56 | 2.65 | 0.27 | 0.995 | Cs 85% |
| 19 | 1.49 to 1.58 | 2.63 | 0.29 | 0.995 | Cs 85% |
| 20 | 1.52 to 1.61 | 2.49 | 0.27 | 0.995 | Cs 84% |
| 21 | 1.55 to 1.64 | 2.39 | 0.27 | 0.995 | Cs 84% |
| 22 | 1.59 to 1.67 | 2.35 | 0.24 | 0.994 | Cs 82% |
| 23 | 1.64 to 1.72 | 2.28 | 0.26 | 0.994 | Cs 82% |
| 24 | 1.68 to 1.74 | 2.23 | 0.24 | 0.994 | Cs 81% |
| 25 | 1.72 to 1.79 | 2.22 | 0.21 | 0.994 | Cs 81% |
| 26 | 1.74 to 1.83 | 2.17 | 0.23 | 0.993 | Cs 82% |
| 27 | 1.78 to 1.87 | 2.15 | 0.24 | 0.993 | Cs 81% |
| 28 | 1.81 to 1.89 | 2.04 | 0.24 | 0.993 | Cs 82% |
| 29 | 1.84 to 1.93 | 2.01 | 0.25 | 0.992 | Cs 81% |
| 30 | 1.87 to 1.96 | 2.00 | 0.21 | 0.992 | Cs 82% |
| 31 | 1.90 to 2.00 | 2.01 | 0.21 | 0.992 | Cs 82% |
| 32 | 1.95 to 2.04 | 2.00 | 0.20 | 0.992 | Cs 82% |
| 33 | 1.98 to 2.06 | 1.98 | 0.19 | 0.991 | Cs 81% |
| 34 | 2.01 to 2.10 | 1.93 | 0.19 | 0.991 | Cs 81% |
| 35 | 2.05 to 2.13 | 1.92 | 0.17 | 0.991 | Cs 81% |
| 36 | 2.09 to 2.18 | 1.94 | 0.22 | 0.990 | Cs 81% |
| 37 | 2.13 to 2.24 | 1.89 | 0.18 | 0.990 | Cs 82% |
| 38 | 2.16 to 2.27 | 1.92 | 0.18 | 0.990 | Cs 83% |
| 39 | 2.22 to 2.31 | 1.87 | 0.18 | 0.989 | Cs 81% |
| 40 | 2.25 to 2.42 | 1.85 | 0.16 | 0.989 | Cs 81% |
| 41 | 2.29 to 2.48 | 1.83 | 0.14 | 0.988 | Cs 81% |
| 42 | 2.34 to 2.50 | 1.88 | 0.16 | 0.988 | Cs 79% |
| 43 | 2.38 to 2.54 | 1.90 | 0.14 | 0.987 | Cs 75% |
| 44 | 2.42 to 2.58 | 2.02 | 0.20 | 0.987 | Cs 68% |
| 45 | 2.53 to 2.62 | 2.16 | 0.17 | 0.986 | Cs 60% |
| 46 | 2.57 to 2.68 | 2.25 | 0.21 | 0.985 | Cs 57% |
| 47 | 2.63 to 2.74 | 2.30 | 0.17 | 0.985 | Cs 50% |
| 48 | 2.67 to 2.78 | 2.23 | 0.18 | 0.984 | Cs 50% |
| 49 | 2.75 to 2.83 | 2.23 | 0.16 | 0.984 | Cs 49% |
| 50 | 2.78 to 2.88 | 2.30 | 0.17 | 0.983 | Cs 48% |
| 51 | 2.83 to 2.91 | 2.32 | 0.22 | 0.983 | Cs 48% |
| 52 | 2.87 to 2.98 | 2.25 | 0.17 | 0.982 | Cs 41% |
| 53 | 2.93 to 3.04 | 2.27 | 0.15 | 0.981 | O 40% |
| 54 | 2.99 to 3.11 | 2.32 | 0.16 | 0.981 | O 44% |
| 55 | 3.04 to 3.19 | 2.27 | 0.17 | 0.980 | O 46% |
| 56 | 3.09 to 3.24 | 2.27 | 0.12 | 0.979 | O 54% |
| 57 | 3.15 to 3.29 | 2.20 | 0.10 | 0.978 | O 55% |
| 58 | 3.18 to 3.34 | 2.16 | 0.15 | 0.977 | O 57% |
| 59 | 3.23 to 3.44 | 1.99 | 0.15 | 0.976 | O 52% |
| 60 | 3.35 to 3.48 | 2.01 | 0.11 | 0.975 | O 53% |
| 61 | 3.43 to 3.58 | 1.94 | 0.10 | 0.974 | O 55% |
| 62 | 3.53 to 3.67 | 1.91 | 0.07 | 0.973 | O 58% |
| 63 | 3.61 to 3.74 | 1.98 | 0.11 | 0.972 | O 60% |
| 64 | 3.65 to 3.79 | 1.92 | 0.12 | 0.971 | O 61% |
| 65 | 3.73 to 3.86 | 1.83 | 0.17 | 0.970 | O 55% |
| 66 | 3.78 to 3.94 | 1.80 | 0.15 | 0.969 | O 59% |
| 67 | 3.81 to 4.04 | 1.72 | 0.12 | 0.968 | O 61% |
| 68 | 3.88 to 4.08 | 1.70 | 0.11 | 0.967 | O 59% |
| 69 | 3.95 to 4.17 | 1.78 | 0.11 | 0.966 | O 63% |
| 70 | 4.05 to 4.21 | 1.88 | 0.11 | 0.965 | O 63% |
| 71 | 4.09 to 4.27 | 1.88 | 0.10 | 0.964 | O 64% |
| 72 | 4.15 to 4.32 | 1.80 | 0.12 | 0.962 | O 59% |
| 73 | 4.27 to 4.41 | 1.89 | 0.11 | 0.961 | O 68% |
| 74 | 4.31 to 4.48 | 1.77 | 0.09 | 0.959 | O 74% |
| 75 | 4.42 to 4.53 | 1.75 | 0.09 | 0.958 | O 73% |
| 76 | 4.53 to 4.60 | 1.68 | 0.11 | 0.957 | O 69% |
| 77 | 4.60 to 4.67 | 1.74 | 0.09 | 0.956 | O 71% |
| 78 | 4.65 to 4.77 | 1.61 | 0.06 | 0.954 | O 70% |
| 79 | 4.75 to 4.89 | 1.59 | 0.05 | 0.952 | O 69% |
| 80 | 4.86 to 4.99 | 1.54 | 0.04 | 0.950 | O 69% |
| 81 | 4.92 to 5.12 | 1.44 | 0.06 | 0.948 | O 69% |
| 82 | 5.10 to 5.30 | 1.42 | 0.06 | 0.945 | O 64% |
| 83 | 5.88 to 6.04 | 0.93 | 0.04 | 0.928 | Na 73% |
| 84 | 6.28 to 6.64 | 0.99 | 0.04 | 0.918 | Na 75% |
| 85 | 6.60 to 6.70 | 1.48 | 0.05 | 0.911 | Na 78% |
| 86 | 6.70 to 6.81 | 1.38 | 0.09 | 0.909 | Na 77% |
| 87 | 6.74 to 6.93 | 1.36 | 0.07 | 0.907 | Na 75% |
| 88 | 7.14 to 7.26 | 1.79 | 0.03 | 0.896 | Na 75% |
| 89 | 7.42 to 7.52 | 0.99 | 0.10 | 0.889 | Na 66% |
| 90 | 7.51 to 7.64 | 1.23 | 0.11 | 0.886 | Na 68% |
| 91 | 8.35 to 8.47 | 0.23 | 0.04 | 0.862 | O 95% |
| 92 | 8.55 to 8.78 | 0.29 | 0.03 | 0.854 | O 90% |
| 93 | 8.65 to 8.85 | 0.10 | 0.04 | 0.851 | O 82% |
| 94 | 8.83 to 8.92 | 0.25 | 0.05 | 0.848 | O 87% |
| 95 | 8.93 to 9.14 | 0.24 | 0.07 | 0.843 | O 89% |
| 96 | 9.03 to 9.18 | 0.25 | 0.09 | 0.840 | O 87% |
| 97 | 9.35 to 9.45 | 0.39 | 0.02 | 0.831 | O 86% |
| 98 | 9.45 to 9.54 | 0.38 | 0.02 | 0.828 | O 93% |
| 99 | 9.52 to 9.60 | 0.34 | 0.02 | 0.826 | O 96% |
| 100 | 9.58 to 9.70 | 0.35 | 0.03 | 0.824 | O 92% |
| 101 | 9.62 to 9.74 | 0.35 | 0.02 | 0.822 | O 93% |
| 102 | 9.70 to 9.81 | 0.37 | 0.03 | 0.820 | O 87% |
| 103 | 9.75 to 9.87 | 0.37 | 0.02 | 0.818 | O 88% |
| 104 | 9.82 to 9.93 | 0.36 | 0.02 | 0.815 | O 89% |
| 105 | 9.92 to 10.03 | 0.37 | 0.02 | 0.813 | O 89% |
| 106 | 9.99 to 10.20 | 0.37 | 0.01 | 0.808 | O 93% |
| 107 | 10.42 to 10.58 | 0.14 | 0.03 | 0.794 | O 79% |
| 108 | 10.61 to 10.84 | 0.14 | 0.01 | 0.788 | O 79% |
| 109 | 10.88 to 11.03 | 0.20 | 0.01 | 0.779 | O 82% |
| 110 | 11.04 to 11.21 | 0.23 | 0.01 | 0.773 | O 82% |
| 111 | 11.26 to 11.33 | 0.32 | 0.04 | 0.767 | O 78% |
| 112 | 11.38 to 11.52 | 0.33 | 0.03 | 0.762 | O 79% |
| 113 | 11.63 to 11.70 | 0.17 | 0.01 | 0.754 | O 86% |
| 114 | 11.77 to 11.89 | 0.19 | 0.01 | 0.748 | O 89% |
| 115 | 11.91 to 12.01 | 0.17 | 0.01 | 0.744 | O 78% |
| 116 | 12.31 to 12.50 | 0.30 | 0.01 | 0.729 | O 75% |
| 117 | 12.58 to 12.60 | 0.27 | 0.01 | 0.721 | O 98% |
| 118 | 16.52 to 16.57 | 0.10 | 0.00 | 0.575 | O 77% |
| 119 | 16.84 to 16.91 | 0.15 | 0.01 | 0.563 | O 77% |
| 120 | 17.29 to 17.33 | 0.19 | 0.00 | 0.548 | O 76% |
| 121 | 21.69 to 21.87 | 0.43 | 0.00 | 0.396 | O 79% |
| 122 | 21.93 to 22.11 | 0.40 | 0.01 | 0.389 | O 78% |
| 123 | 22.08 to 22.22 | 0.39 | 0.01 | 0.385 | O 78% |
| 124 | 22.23 to 22.41 | 0.38 | 0.01 | 0.380 | O 79% |
| 125 | 22.40 to 22.69 | 0.37 | 0.01 | 0.373 | O 78% |
| 126 | 22.66 to 22.84 | 0.41 | 0.02 | 0.367 | O 79% |
| 127 | 23.26 to 23.48 | 0.21 | 0.01 | 0.348 | O 68% |
| 128 | 23.67 to 23.87 | 0.27 | 0.02 | 0.337 | O 68% |
| 129 | 23.82 to 24.02 | 0.24 | 0.02 | 0.334 | O 74% |
| 130 | 23.98 to 24.14 | 0.31 | 0.01 | 0.329 | O 80% |
| 131 | 24.10 to 24.22 | 0.33 | 0.02 | 0.326 | O 83% |
| 132 | 24.20 to 24.36 | 0.32 | 0.01 | 0.323 | O 77% |
| 133 | 24.28 to 24.47 | 0.31 | 0.01 | 0.321 | O 76% |
| 134 | 24.33 to 24.63 | 0.31 | 0.01 | 0.316 | O 84% |
| 135 | 24.57 to 24.71 | 0.32 | 0.01 | 0.313 | O 86% |
| 136 | 24.67 to 24.94 | 0.32 | 0.01 | 0.309 | O 81% |
| 137 | 24.93 to 25.03 | 0.34 | 0.00 | 0.304 | O 96% |
| 138 | 24.97 to 25.11 | 0.34 | 0.00 | 0.302 | O 94% |
| 139 | 25.08 to 25.26 | 0.33 | 0.01 | 0.301 | O 87% |
| 140 | 25.33 to 25.63 | 0.31 | 0.01 | 0.291 | O 75% |
| 141 | 27.74 to 27.77 | 0.26 | 0.00 | 0.238 | O 100% |
| 142 | 29.98 to 30.28 | 0.32 | 0.02 | 0.191 | O 56% |
| 143 | 30.35 to 30.70 | 0.21 | 0.02 | 0.184 | O 55% |
| 144 | 30.69 to 30.94 | 0.26 | 0.01 | 0.179 | O 55% |

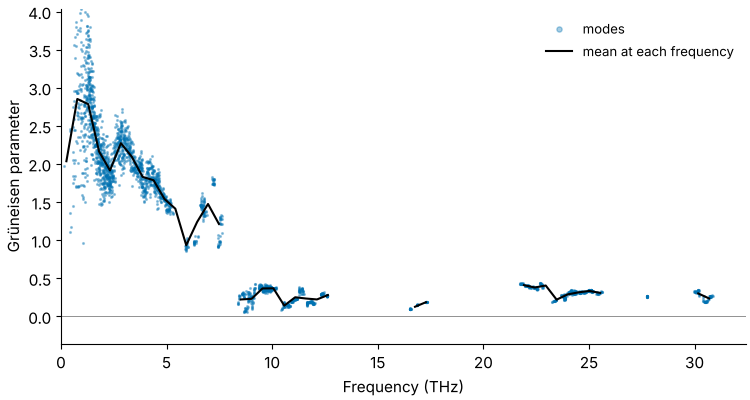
The volume Grüneisen parameters of 2,500 modes of S236 picked at random from the mesh, of which 6 lie outside the plot. A positive one softens as the crystal swells. Modes with a negative one hold 0.0% of the heat capacity at 300 K.

#### Expansion to first order

Warming at a fixed cell builds up a thermal pressure, positive in compression, whose slope with temperature is Σ c·γᵢ/V over the modes, where c is a mode's heat capacity. Letting the cell yield turns that into α = S·Σ c·γ/V. At 300 K, Cv = 2.4731 k per atom and V = 21.095 Å³ per atom, so Cv/V = 1.6187 MPa/K.

| Direction | γ, weighted by heat capacity | Thermal pressure's slope (MPa/K) | α (10⁻⁶/K) |
| --- | --- | --- | --- |
| xx | 1.634 | 2.645 | 23.42 |
| yy | 1.602 | 2.594 | 23.18 |
| zz | 1.655 | 2.679 | 29.37 |
| yz | −0.051 | −0.083 | −3.95 |
| xz | −0.017 | −0.028 | −0.32 |
| xy | −0.048 | −0.078 | −6.33 |

The first three add up to a volume coefficient of 76.0×10⁻⁶/K, and the shears are engineering strains. The tensor's principal values are 19.9, 26.0, 30.0×10⁻⁶/K. Zero-point motion alone swells the static cell by 0.73% in volume. The heat capacity at constant pressure adds T·V·α·C·α, which is 0.0924 k per atom at 300 K.

| T (K) | γ = αBV/Cv | α along a (10⁻⁶/K) | along b | along c | α volume | Volume over the static one (%) | Cp (J/(K mol of atoms)) |
| --- | --- | --- | --- | --- | --- | --- | --- |
| 30 | 2.418 | 9.02 | 8.56 | 10.82 | 28.60 | 0.761 | 5.231 |
| 40 | 2.339 | 12.00 | 11.72 | 14.59 | 38.41 | 0.795 | 7.273 |
| 50 | 2.281 | 14.18 | 14.02 | 17.64 | 45.85 | 0.837 | 8.919 |
| 75 | 2.156 | 17.61 | 17.57 | 22.57 | 57.52 | 0.968 | 11.883 |
| 100 | 2.046 | 19.52 | 19.49 | 25.20 | 63.83 | 1.120 | 13.953 |
| 125 | 1.953 | 20.69 | 20.64 | 26.74 | 67.61 | 1.285 | 15.528 |
| 150 | 1.879 | 21.46 | 21.39 | 27.73 | 70.06 | 1.457 | 16.781 |
| 200 | 1.768 | 22.41 | 22.31 | 28.89 | 73.03 | 1.816 | 18.706 |
| 250 | 1.688 | 23.01 | 22.88 | 29.53 | 74.79 | 2.185 | 20.169 |
| 300 | 1.630 | 23.42 | 23.27 | 29.92 | 75.96 | 2.562 | 21.331 |
| 350 | 1.587 | 23.72 | 23.56 | 30.19 | 76.80 | 2.944 | 22.266 |
| 400 | 1.555 | 23.95 | 23.78 | 30.37 | 77.41 | 3.330 | 23.028 |
| 450 | 1.531 | 24.13 | 23.94 | 30.50 | 77.87 | 3.718 | 23.658 |
| 500 | 1.512 | 24.27 | 24.07 | 30.60 | 78.23 | 4.109 | 24.188 |
| 600 | 1.486 | 24.46 | 24.25 | 30.74 | 78.74 | 4.894 | 25.033 |
| 700 | 1.469 | 24.59 | 24.37 | 30.83 | 79.06 | 5.683 | 25.693 |

Under 30 K the mesh is too coarse for the few modes that count. By 800 K the strain from warming has passed 1.7% in the mean or 3% in one direction, and a theory of first order gives no value.

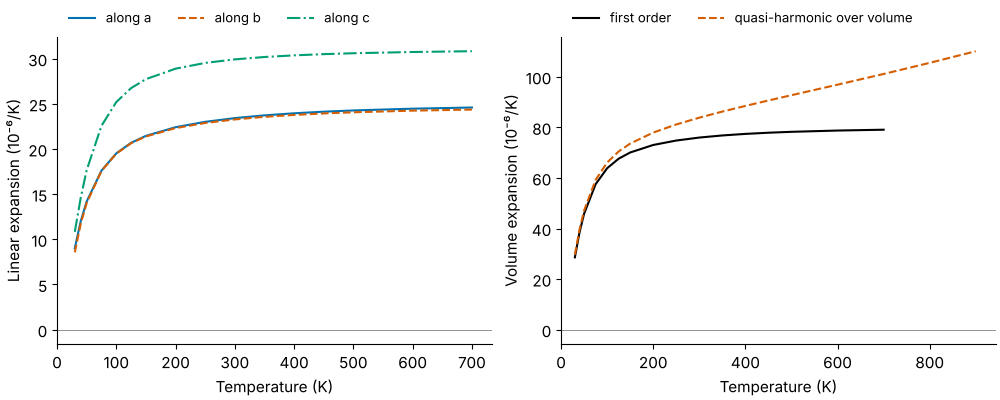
The coefficients of thermal expansion of S236, along the conventional cell's axes to first order (left) and of its volume (right). The first-order curves end before the strain from warming passes 1.7% in the mean or 3% in one direction. The quasi-harmonic curve ends where its least free energy leaves the volumes in the fit, or at 1,000 K.

#### The quasi-harmonic approximation over volume

At each of these volumes the cell's shape and the atoms were relaxed in the static potential, and the phonons were calculated again. Energies are in meV per atom, the static one being measured from the static minimum.

| Change (%) | Volume (Å³/atom) | Static energy | Static pressure (GPa) | Lowest mode (THz) | Mean (THz) | Phonons' free energy at 0 K | 300 K | 600 K | 900 K | In the fit |
| --- | --- | --- | --- | --- | --- | --- | --- | --- | --- | --- |
| −3.5 | 20.356 | 3.03 | 1.365 | 0.04i | 8.468 | 52.53 | −2.78 | −128.57 | −291.86 | yes |
| −2.0 | 20.673 | 0.96 | 0.743 | 0.01i | 8.381 | 51.99 | −4.55 | −131.93 | −296.84 | yes |
| −1.0 | 20.884 | 0.23 | 0.359 | 0.05i | 8.325 | 51.64 | −5.71 | −134.14 | −300.12 | yes |
| 0.0 | 21.095 | 0.00 | 0.000 | 0.05i | 8.271 | 51.31 | −6.82 | −136.26 | −303.26 | yes |
| 1.0 | 21.305 | 0.22 | −0.335 | 0.07i | 8.217 | 50.97 | −8.08 | −138.67 | −306.84 | yes |
| 2.0 | 21.516 | 0.87 | −0.648 | 0.08i | 8.168 | 50.67 | −9.14 | −140.70 | −309.86 | yes |
| 3.5 | 21.833 | 2.58 | −1.075 | 0.08i | 8.096 | 50.22 | −10.85 | −143.97 | −314.72 | yes |
| 5.0 | 22.149 | 5.09 | −1.454 | 0.07i | 8.029 | 49.81 | −12.52 | −147.20 | −319.52 | yes |
| 7.0 | 22.571 | 9.51 | −1.897 | 0.09i | 7.946 | 49.29 | −14.76 | −151.51 | −325.95 | yes |
| 9.5 | 23.099 | 16.53 | −2.306 | 0.13i | 7.865 | 48.79 | −17.15 | −156.13 | −332.81 | yes |

Modes that are imaginary or under 0.1 THz are left out of the sums, and take their entropy with them. So the fit uses the longest run of volumes round the static one in which a real lowest mode keeps a third of its frequency, the share that is left out changes by under 0.05%, the cell relaxed, and the results lie on smooth curves.

The static energy is fitted by a third-order Birch–Murnaghan curve, which gives the calculated pressures within 0.06 GPa, and the phonons' free energy by a parabola, which misses it at 300 K by at most 0.120 meV per atom. Their sum F is least at the equilibrium volume. There B = V·∂²F/∂V², α = (∂s/∂V)/B with s the entropy, and Cp = Cv + T·V·B·α².

| T (K) | Volume (Å³/atom) | B (GPa) | α volume (10⁻⁶/K) | The same to first order | Cp (J/(K mol of atoms)) |
| --- | --- | --- | --- | --- | --- |
| 0 | 21.2447 | 34.2 | 0.0 | 0.0 | 0.000 |
| 50 | 21.2687 | 33.8 | 47.1 | 45.8 | 9.044 |
| 75 | 21.2975 | 33.5 | 59.2 | 57.5 | 11.993 |
| 100 | 21.3311 | 33.1 | 66.1 | 63.8 | 14.052 |
| 125 | 21.3674 | 32.8 | 70.5 | 67.6 | 15.620 |
| 150 | 21.4058 | 32.4 | 73.6 | 70.1 | 16.871 |
| 200 | 21.4874 | 31.8 | 77.9 | 73.0 | 18.802 |
| 250 | 21.5731 | 31.1 | 81.1 | 74.8 | 20.280 |
| 300 | 21.6622 | 30.4 | 83.8 | 76.0 | 21.464 |
| 350 | 21.7548 | 29.7 | 86.2 | 76.8 | 22.426 |
| 400 | 21.8501 | 29.0 | 88.5 | 77.4 | 23.221 |
| 450 | 21.9481 | 28.3 | 90.6 | 77.9 | 23.890 |
| 500 | 22.0489 | 27.6 | 92.7 | 78.2 | 24.464 |
| 600 | 22.2587 | 26.3 | 96.9 | 78.7 | 25.419 |
| 700 | 22.4801 | 25.0 | 101.1 | 79.1 | 26.216 |
| 800 | 22.7139 | 23.7 | 105.5 | none | 26.929 |
| 900 | 22.9600 | 22.4 | 110.1 | none | 27.601 |

By 1000 K the least free energy has left the volumes in the fit, and no value is given.

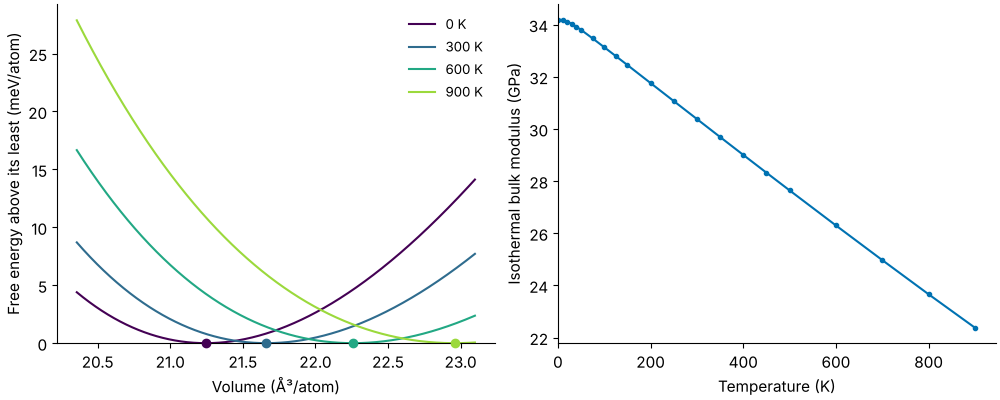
The fitted quasi-harmonic free energy of S236 against volume, each curve measured from its own lowest value, with a dot on each minimum that lies inside the range (left). The bulk modulus is the curvature at the minimum (right).

#### Error bars

The first-order calculation was repeated with a supercell of 816 atoms, a mesh of 6×6×4 and strains of ±1.0%. Its lowest mode is 0.17i THz. At 300 K the two runs give the following.

| Run | α along a (10⁻⁶/K) | along b | along c | α volume | γ = αBV/Cv | Static B (GPa) | Cp (J/(K mol of atoms)) | Entropy (J/(K mol of atoms)) |
| --- | --- | --- | --- | --- | --- | --- | --- | --- |
| Main | 23.42 | 23.27 | 29.92 | 75.96 | 1.63 | 34.74 | 21.33 | 33.24 |
| Repeated | 21.37 | 25.33 | 27.30 | 75.76 | 1.63 | 34.73 | 21.33 | 33.25 |

The fit over volume was repeated without an outer volume.

| Fit | B (GPa) | α volume (10⁻⁶/K) |
| --- | --- | --- |
| All volumes | 30.38 | 83.83 |
| Without the smallest | 30.61 | 83.56 |
| Without the largest | 29.79 | 86.64 |

The potential was tested against r²SCAN+rVV10 in a cell of 48 atoms of S236, at rest and with every atom moved at random by about 0.06 Å along each axis, one way and then the opposite way. The part of the forces that changes sign is harmonic, and the part that keeps its sign is anharmonic.

| Part | DFT's rms force (eV/Å) | The potential's over DFT's, by least squares | Rms miss |
| --- | --- | --- | --- |
| Harmonic | 1.7257 | 1.01 | 2% |
| Anharmonic | 0.4806 | 1.01 | 3% |

Scaling each set of constants to match DFT gives a further row. The expansion goes as the cubic constants over the square of the harmonic ones, γ as their plain ratio, B as the harmonic ones, and the entropy as −1.5R times their logarithm.

| Value | Source | Arithmetic | Change |
| --- | --- | --- | --- |
| Volume expansion, first order (10⁻⁶/K) | supercell, mesh and strain | 75.76 − 75.96 | −0.20 |
| Volume expansion, first order (10⁻⁶/K) | the two theories | 83.83 − 75.96 | 7.87 |
| Volume expansion, first order (10⁻⁶/K) | the overall force ratio to DFT | 75.96 × (1.01²/1.01 − 1) | 0.76 |
| Volume expansion, quasi-harmonic over volume (10⁻⁶/K) | the two theories | 75.96 − 83.83 | −7.87 |
| Volume expansion, quasi-harmonic over volume (10⁻⁶/K) | the fit's range | 86.64 − 83.83 | 2.81 |
| Volume expansion, quasi-harmonic over volume (10⁻⁶/K) | the overall force ratio to DFT | 83.83 × (1.01²/1.01 − 1) | 0.84 |
| Grüneisen parameter, αBV/Cv | supercell, mesh and strain | 1.63 − 1.63 | 0.00 |
| Grüneisen parameter, αBV/Cv | the two theories | 7.87 × 0.0215, which is BV/Cv in 10⁶ K | 0.17 |
| Grüneisen parameter, αBV/Cv | the overall force ratio to DFT | 1.63 × (1.01/1.01 − 1) | 0.00 |
| Cp (J/(K mol of atoms)) | supercell, mesh and strain | 21.33 − 21.33 | 0.00 |
| Cp (J/(K mol of atoms)) | the expansion's bar | 2 × 7.91/75.96 × 0.77, which is Cp − Cv | 0.16 |
| Vibrational entropy (J/(K mol of atoms)) | supercell, mesh and strain | 33.25 − 33.24 | 0.01 |
| Vibrational entropy (J/(K mol of atoms)) | the overall force ratio to DFT | 1.5R × ln 1.01 | 0.12 |
| Static bulk modulus (GPa) | supercell, mesh and strain | 34.73 − 34.74 | −0.01 |
| Static bulk modulus (GPa) | the overall force ratio to DFT | 34.74 × (1/1.01 − 1) | −0.34 |
| Bulk modulus, quasi-harmonic over volume (GPa) | the fit's range | 29.79 − 30.38 | −0.59 |
| Bulk modulus, quasi-harmonic over volume (GPa) | the overall force ratio to DFT | 30.38 × (1/1.01 − 1) | −0.30 |

A value's bar is the root of the sum of the squares of its changes, and at least one in the last place that is printed.

### The polymorph's values

| At 300 K | Value | Error bar | The bar covers |
| --- | --- | --- | --- |
| Volume expansion, first order (10⁻⁶/K) | 76.0 | ±7.9 | supercell, mesh and strain; the two theories; the overall force ratio to DFT |
| Volume expansion, quasi-harmonic over volume (10⁻⁶/K) | 83.8 | ±8.4 | the two theories; the fit's range; the overall force ratio to DFT |
| Grüneisen parameter, αBV/Cv | 1.63 | ±0.17 | supercell, mesh and strain; the two theories; the overall force ratio to DFT |
| Cp (J/(K mol of atoms)) | 21.33 | ±0.16 | supercell, mesh and strain; the expansion's bar |
| Vibrational entropy (J/(K mol of atoms)) | 33.24 | ±0.12 | supercell, mesh and strain; the overall force ratio to DFT |
| Static bulk modulus (GPa) | 34.7 | ±0.3 | supercell, mesh and strain; the overall force ratio to DFT |
| Bulk modulus, quasi-harmonic over volume (GPa) | 30.4 | ±0.7 | the fit's range; the overall force ratio to DFT |
| Cp (J/(g K)) | 0.361 | ±0.003 | supercell, mesh and strain; the expansion's bar |
| Debye temperature of the hot limit, from the mean square frequency (K) | 725 | not calculated | nothing |

The linear expansion of S236 at 300 K, to first order and in 10⁻⁶/K, is:

| Run | Along a | Along b | Along c | Least principal value | Middle | Greatest |
| --- | --- | --- | --- | --- | --- | --- |
| Main | 23.4 | 23.3 | 29.9 | 19.9 | 26.0 | 30.0 |
| Repeated with other settings | 21.4 | 25.3 | 27.3 | 17.6 | 26.2 | 31.9 |

As a test, six supercells were drawn from the harmonic phonons' own distribution of displacements, with zero-point motion. This is the rms force that the harmonic constants miss in them, as a share of the whole, at the first of 100, 300 and 600 K where it passes 40%. The test's supercell is smaller than the phonons', and has harmonic constants of its own. A large share need not shift an element's mean frequency much.

| T (K) | All atoms of S236 | O | Na | P | V | As | Nb | Cs |
| --- | --- | --- | --- | --- | --- | --- | --- | --- |
| 300 | 42% | 50% | 50% | 27% | 21% | 28% | 27% | 46% |

No bar covers anharmonicity beyond the quasi-harmonic level or the functional's error. The test against DFT enters only as overall ratios of the forces in a fixed cell, and strains nothing, so the potential's error can be far over these bars, most of all in the bulk modulus. Over all directions, the two runs' linear expansions of S236 differ by up to 7.4 × 10⁻⁶/K, or 73% of the range of the main run's principal values, so the anisotropy isn't resolved. With the force constants interpolated between the supercell's own wave vectors, S236 has imaginary modes down to 0.05i THz, which are left out of any sum that meets them. They may be artefacts of that interpolation. In S236 42% of the rms force at 300 K isn't harmonic, so its values at that temperature and above are rough. No separate long-range electric term is added to the phonons, so the splitting of longitudinal from transverse optical modes is missing at Γ and rough near it. Values above room temperature assume that the phase survives.

## Thermal conductivity of the lattice of polymorph S236

The phonons here are calculated in the learned interatomic potential that was used for the structure search.

Phonons carry heat in two ways. Each mode travels as a particle until it is scattered, which gives κ = Σ c·v·v·τ/V from its heat capacity c, group velocity v and lifetime τ. Where branches lie closer together than their widths, heat also passes between them like a wave. That second part, the coherence, comes from the terms of the Green–Kubo formula that join two different branches at one wave vector, each weighted by a Lorentzian of their difference in frequency with the sum of their widths. It is negligible in simple crystals, but its share grows with temperature, and it can dominate in large or soft cells. Both need the modes' widths, and so the cubic part of the energy.

### Polymorph S236

The structure (48 atoms in the primitive cell) is at rest in the potential, and its harmonic constants come from a supercell of 2016 atoms.

#### How anharmonic it is

Six supercells were drawn at each temperature from the harmonic phonons' own distribution of displacements, with zero-point motion and without modes under 0.3 THz. The measure is the rms of the force that the harmonic constants miss, over the rms of the whole force. The test's supercell is smaller than the phonons', and has harmonic constants of its own. Perturbation theory is taken here to be rough where that passes 0.4.

| T (K) | All atoms | O | Na | P | V | As | Nb | Cs |
| --- | --- | --- | --- | --- | --- | --- | --- | --- |
| 100 | 0.191 | 0.212 | 0.256 | 0.145 | 0.162 | 0.201 | 0.160 | 0.234 |
| 300 | 0.416 | 0.500 | 0.501 | 0.273 | 0.214 | 0.281 | 0.271 | 0.456 |
| 600 | 0.540 | 0.629 | 0.526 | 0.314 | 0.293 | 0.356 | 0.358 | 0.562 |

#### Third-order force constants

Each atom of the primitive cell was moved by ±0.03 Å along each axis, together with each atom within 5.99 Å of it, in a supercell of 192 atoms. That took 70,488 supercells. From the force F on a third atom, Φ = −[F(+,+) − F(+,−) − F(−,+) + F(−,−)]/(4h²), where h is the step. The constants were kept for the 37,800 ordered sets of three atoms, the first in the primitive cell, that all lie within that range of one another. They should not depend on the order of the three, and averaging over the orders changed them by 0.27%. They should also sum to zero over any one atom, since moving the whole crystal costs nothing. The cut-off breaks that rule slightly, and restoring it changed them by 0.38%.

#### Widths

A mode decays into two others, or merges with one, at a rate given by the golden rule, and its width is that rate over 2π. The sum runs over a mesh of 108 wave vectors, of which 56 are distinct, with tetrahedra for the conservation of energy. Natural isotopes add a width that doesn't depend on temperature. Widths here are full widths in THz, and a lifetime is τ = 1/(2π × width). These are the optical modes at Γ. The rule fails for a mode that is wider than its frequency, and overstates the isotopes' width in a flat branch. No separate long-range electric term is added to the phonons, so the splitting of longitudinal from transverse optical modes is missing at Γ and rough near it.

| Mode | THz | Width at 100 K | 300 K | 600 K | From isotopes | Lifetime at 300 K (ps) |
| --- | --- | --- | --- | --- | --- | --- |
| 4 | 0.76 | 0.0437 | 0.1410 | 0.2843 | 0.0000 | 1.13 |
| 5 | 0.77 | 0.0380 | 0.1217 | 0.2452 | 0.0000 | 1.31 |
| 6 | 0.97 | 0.0557 | 0.1811 | 0.3652 | 0.0000 | 0.879 |
| 7 | 1.03 | 0.0370 | 0.1198 | 0.2414 | 0.0000 | 1.33 |
| 8 | 1.09 | 0.0389 | 0.1255 | 0.2528 | 0.0000 | 1.27 |
| 9 | 1.18 | 0.0355 | 0.1151 | 0.2321 | 0.0000 | 1.38 |
| 10 | 1.22 | 0.0361 | 0.1167 | 0.2352 | 0.0000 | 1.36 |
| 11 | 1.27 | 0.0366 | 0.1188 | 0.2396 | 0.0000 | 1.34 |
| 12 | 1.32 | 0.0434 | 0.1395 | 0.2809 | 0.0000 | 1.14 |
| 13 | 1.34 | 0.0416 | 0.1346 | 0.2713 | 0.0000 | 1.18 |
| 14 | 1.35 | 0.0284 | 0.0927 | 0.1869 | 0.0000 | 1.72 |
| 15 | 1.39 | 0.0332 | 0.1082 | 0.2183 | 0.0000 | 1.47 |
| 16 | 1.46 | 0.0395 | 0.1293 | 0.2608 | 0.0000 | 1.23 |
| 17 | 1.48 | 0.0371 | 0.1199 | 0.2417 | 0.0000 | 1.33 |
| 18 | 1.50 | 0.0369 | 0.1196 | 0.2412 | 0.0000 | 1.33 |
| 19 | 1.55 | 0.0357 | 0.1153 | 0.2324 | 0.0000 | 1.38 |
| 20 | 1.57 | 0.0334 | 0.1087 | 0.2193 | 0.0000 | 1.46 |
| 21 | 1.64 | 0.0403 | 0.1294 | 0.2607 | 0.0000 | 1.23 |
| 22 | 1.65 | 0.0531 | 0.1700 | 0.3424 | 0.0000 | 0.936 |
| 23 | 1.65 | 0.0404 | 0.1281 | 0.2578 | 0.0000 | 1.24 |
| 24 | 1.68 | 0.0545 | 0.1740 | 0.3503 | 0.0000 | 0.915 |
| 25 | 1.73 | 0.0529 | 0.1675 | 0.3370 | 0.0000 | 0.950 |
| 26 | 1.75 | 0.0402 | 0.1285 | 0.2588 | 0.0000 | 1.24 |
| 27 | 1.79 | 0.0431 | 0.1366 | 0.2748 | 0.0000 | 1.17 |
| 28 | 1.80 | 0.0448 | 0.1434 | 0.2887 | 0.0000 | 1.11 |
| 29 | 1.84 | 0.0528 | 0.1660 | 0.3336 | 0.0000 | 0.959 |
| 30 | 1.88 | 0.0406 | 0.1299 | 0.2616 | 0.0000 | 1.23 |
| 31 | 1.90 | 0.0582 | 0.1816 | 0.3649 | 0.0000 | 0.876 |
| 32 | 1.96 | 0.0616 | 0.1929 | 0.3876 | 0.0000 | 0.825 |
| 33 | 1.99 | 0.0550 | 0.1714 | 0.3443 | 0.0000 | 0.928 |
| 34 | 2.01 | 0.0677 | 0.2121 | 0.4263 | 0.0000 | 0.750 |
| 35 | 2.08 | 0.0613 | 0.1916 | 0.3850 | 0.0000 | 0.831 |
| 36 | 2.10 | 0.0455 | 0.1439 | 0.2895 | 0.0000 | 1.11 |
| 37 | 2.17 | 0.0452 | 0.1424 | 0.2865 | 0.0000 | 1.12 |
| 38 | 2.20 | 0.0519 | 0.1652 | 0.3326 | 0.0000 | 0.963 |
| 39 | 2.23 | 0.0622 | 0.1925 | 0.3864 | 0.0000 | 0.827 |
| 40 | 2.25 | 0.0538 | 0.1692 | 0.3405 | 0.0000 | 0.940 |
| 41 | 2.31 | 0.0464 | 0.1449 | 0.2913 | 0.0000 | 1.10 |
| 42 | 2.41 | 0.0609 | 0.1881 | 0.3775 | 0.0000 | 0.846 |
| 43 | 2.42 | 0.0701 | 0.2168 | 0.4352 | 0.0000 | 0.734 |
| 44 | 2.50 | 0.0711 | 0.2199 | 0.4415 | 0.0000 | 0.724 |
| 45 | 2.57 | 0.0766 | 0.2350 | 0.4713 | 0.0000 | 0.677 |
| 46 | 2.60 | 0.0979 | 0.2997 | 0.6009 | 0.0000 | 0.531 |
| 47 | 2.62 | 0.0678 | 0.2086 | 0.4187 | 0.0000 | 0.763 |
| 48 | 2.67 | 0.1467 | 0.4447 | 0.8907 | 0.0000 | 0.358 |
| 49 | 2.77 | 0.1232 | 0.3726 | 0.7461 | 0.0000 | 0.427 |
| 50 | 2.81 | 0.1366 | 0.4199 | 0.8423 | 0.0000 | 0.379 |
| 51 | 2.82 | 0.1033 | 0.3203 | 0.6436 | 0.0000 | 0.497 |
| 52 | 2.87 | 0.1042 | 0.3157 | 0.6327 | 0.0001 | 0.504 |
| 53 | 2.91 | 0.1385 | 0.4205 | 0.8425 | 0.0000 | 0.378 |
| 54 | 3.04 | 0.1097 | 0.3355 | 0.6733 | 0.0001 | 0.474 |
| 55 | 3.05 | 0.1406 | 0.4242 | 0.8495 | 0.0001 | 0.375 |
| 56 | 3.05 | 0.1426 | 0.4324 | 0.8663 | 0.0001 | 0.368 |
| 57 | 3.16 | 0.1305 | 0.3979 | 0.7982 | 0.0000 | 0.400 |
| 58 | 3.18 | 0.1119 | 0.3400 | 0.6820 | 0.0001 | 0.468 |
| 59 | 3.22 | 0.1533 | 0.4745 | 0.9527 | 0.0001 | 0.335 |
| 60 | 3.41 | 0.0997 | 0.3001 | 0.6010 | 0.0001 | 0.530 |
| 61 | 3.43 | 0.0847 | 0.2546 | 0.5096 | 0.0001 | 0.625 |
| 62 | 3.55 | 0.1055 | 0.3153 | 0.6308 | 0.0000 | 0.505 |
| 63 | 3.60 | 0.1433 | 0.4282 | 0.8566 | 0.0002 | 0.371 |
| 64 | 3.64 | 0.1189 | 0.3582 | 0.7175 | 0.0001 | 0.444 |
| 65 | 3.74 | 0.0686 | 0.2088 | 0.4188 | 0.0001 | 0.762 |
| 66 | 3.78 | 0.0962 | 0.2883 | 0.5772 | 0.0001 | 0.552 |
| 67 | 3.81 | 0.0992 | 0.2928 | 0.5850 | 0.0003 | 0.543 |
| 68 | 3.88 | 0.1164 | 0.3405 | 0.6796 | 0.0002 | 0.467 |
| 69 | 3.93 | 0.0935 | 0.2776 | 0.5552 | 0.0002 | 0.573 |
| 70 | 4.05 | 0.1095 | 0.3232 | 0.6459 | 0.0001 | 0.492 |
| 71 | 4.12 | 0.1029 | 0.3065 | 0.6132 | 0.0003 | 0.519 |
| 72 | 4.13 | 0.1364 | 0.4066 | 0.8134 | 0.0002 | 0.391 |
| 73 | 4.28 | 0.1535 | 0.4517 | 0.9039 | 0.0001 | 0.352 |
| 74 | 4.31 | 0.1159 | 0.3495 | 0.7008 | 0.0001 | 0.455 |
| 75 | 4.43 | 0.1309 | 0.3843 | 0.7681 | 0.0004 | 0.414 |
| 76 | 4.53 | 0.0952 | 0.2958 | 0.5960 | 0.0001 | 0.538 |
| 77 | 4.62 | 0.0961 | 0.2871 | 0.5755 | 0.0012 | 0.552 |
| 78 | 4.65 | 0.1311 | 0.4007 | 0.8054 | 0.0001 | 0.397 |
| 79 | 4.81 | 0.1459 | 0.4406 | 0.8844 | 0.0004 | 0.361 |
| 80 | 4.85 | 0.1215 | 0.3626 | 0.7266 | 0.0004 | 0.438 |
| 81 | 4.93 | 0.1174 | 0.3729 | 0.7538 | 0.0008 | 0.426 |
| 82 | 5.30 | 0.1389 | 0.4240 | 0.8527 | 0.0000 | 0.375 |
| 83 | 5.91 | 0.2641 | 0.7500 | 1.4951 | 0.0001 | 0.212 |
| 84 | 6.39 | 0.1268 | 0.3813 | 0.7648 | 0.0000 | 0.417 |
| 85 | 6.69 | 0.0697 | 0.2016 | 0.4026 | 0.0000 | 0.789 |
| 86 | 6.72 | 0.1124 | 0.3348 | 0.6717 | 0.0004 | 0.475 |
| 87 | 6.79 | 0.0888 | 0.2477 | 0.4927 | 0.0000 | 0.642 |
| 88 | 7.14 | 0.0611 | 0.1742 | 0.3476 | 0.0000 | 0.914 |
| 89 | 7.42 | 0.0946 | 0.2738 | 0.5473 | 0.0000 | 0.581 |
| 90 | 7.50 | 0.0916 | 0.2643 | 0.5283 | 0.0001 | 0.602 |
| 91 | 8.42 | 0.0560 | 0.1442 | 0.2839 | 0.0109 | 1.03 |
| 92 | 8.77 | 0.0742 | 0.1959 | 0.3867 | 0.0031 | 0.800 |
| 93 | 8.85 | 0.0226 | 0.0610 | 0.1207 | 0.0040 | 2.45 |
| 94 | 8.86 | 0.0596 | 0.1556 | 0.3068 | 0.0073 | 0.977 |
| 95 | 9.13 | 0.0383 | 0.0999 | 0.1970 | 0.0018 | 1.56 |
| 96 | 9.18 | 0.0909 | 0.2193 | 0.4279 | 0.0011 | 0.722 |
| 97 | 9.38 | 0.0531 | 0.1365 | 0.2687 | 0.0048 | 1.13 |
| 98 | 9.47 | 0.0614 | 0.1594 | 0.3144 | 0.0078 | 0.952 |
| 99 | 9.55 | 0.0563 | 0.1443 | 0.2839 | 0.0051 | 1.07 |
| 100 | 9.59 | 0.0650 | 0.1587 | 0.3105 | 0.0036 | 0.980 |
| 101 | 9.62 | 0.0403 | 0.1018 | 0.2001 | 0.0015 | 1.54 |
| 102 | 9.77 | 0.0624 | 0.1607 | 0.3164 | 0.0026 | 0.974 |
| 103 | 9.81 | 0.1084 | 0.2662 | 0.5209 | 0.0046 | 0.588 |
| 104 | 9.86 | 0.1109 | 0.2564 | 0.4973 | 0.0012 | 0.618 |
| 105 | 9.99 | 0.0439 | 0.1096 | 0.2150 | 0.0021 | 1.42 |
| 106 | 10.14 | 0.0394 | 0.0991 | 0.1946 | 0.0035 | 1.55 |
| 107 | 10.54 | 0.0167 | 0.0456 | 0.0904 | 0.0143 | 2.66 |
| 108 | 10.84 | 0.0157 | 0.0402 | 0.0792 | 0.0000 | 3.95 |
| 109 | 10.88 | 0.0194 | 0.0502 | 0.0999 | 0.0001 | 3.16 |
| 110 | 11.21 | 0.0301 | 0.0725 | 0.1418 | 0.0000 | 2.20 |
| 111 | 11.28 | 0.0278 | 0.0688 | 0.1358 | 0.0133 | 1.94 |
| 112 | 11.49 | 0.0402 | 0.0942 | 0.1838 | 0.0022 | 1.65 |
| 113 | 11.63 | 0.0498 | 0.1219 | 0.2381 | 0.0004 | 1.30 |
| 114 | 11.77 | 0.0175 | 0.0437 | 0.0862 | 0.0005 | 3.60 |
| 115 | 11.91 | 0.0133 | 0.0396 | 0.0835 | 0.0000 | 4.02 |
| 116 | 12.38 | 0.0233 | 0.0614 | 0.1277 | 0.0083 | 2.28 |
| 117 | 12.59 | 0.0581 | 0.1478 | 0.2948 | 0.0421 | 0.838 |
| 118 | 16.53 | 0.0671 | 0.1329 | 0.2491 | 0.0772 | 0.758 |
| 119 | 16.87 | 0.0282 | 0.0522 | 0.0967 | 0.0493 | 1.57 |
| 120 | 17.30 | 0.0285 | 0.0613 | 0.1166 | 0.1245 | 0.857 |
| 121 | 21.68 | 0.0190 | 0.0728 | 0.1534 | 0.0000 | 2.19 |
| 122 | 21.96 | 0.0111 | 0.0429 | 0.0906 | 0.0270 | 2.28 |
| 123 | 22.09 | 0.0256 | 0.0613 | 0.1212 | 0.0123 | 2.16 |
| 124 | 22.16 | 0.0122 | 0.0442 | 0.0926 | 0.0199 | 2.48 |
| 125 | 22.39 | 0.0167 | 0.0626 | 0.1318 | 0.0028 | 2.43 |
| 126 | 22.80 | 0.0253 | 0.0862 | 0.1775 | 0.0156 | 1.56 |
| 127 | 23.26 | 0.0252 | 0.0617 | 0.1207 | 0.0000 | 2.58 |
| 128 | 23.81 | 0.0251 | 0.0653 | 0.1289 | 0.0281 | 1.71 |
| 129 | 23.86 | 0.0156 | 0.0433 | 0.0859 | 0.0343 | 2.05 |
| 130 | 23.96 | 0.0174 | 0.0465 | 0.0920 | 0.0018 | 3.30 |
| 131 | 24.08 | 0.0092 | 0.0268 | 0.0537 | 0.0592 | 1.85 |
| 132 | 24.18 | 0.0099 | 0.0271 | 0.0537 | 0.1240 | 1.05 |
| 133 | 24.31 | 0.0281 | 0.0520 | 0.0952 | 0.0180 | 2.27 |
| 134 | 24.32 | 0.0387 | 0.0717 | 0.1313 | 0.0286 | 1.59 |
| 135 | 24.58 | 0.0161 | 0.0438 | 0.0866 | 0.0688 | 1.41 |
| 136 | 24.67 | 0.0224 | 0.0524 | 0.1008 | 0.0411 | 1.70 |
| 137 | 24.92 | 0.0168 | 0.0438 | 0.0856 | 0.0007 | 3.58 |
| 138 | 24.97 | 0.0440 | 0.0930 | 0.1733 | 0.0374 | 1.22 |
| 139 | 25.09 | 0.0301 | 0.0644 | 0.1203 | 0.2443 | 0.516 |
| 140 | 25.33 | 0.0405 | 0.0986 | 0.1892 | 0.0000 | 1.61 |
| 141 | 27.75 | 0.0112 | 0.0531 | 0.1164 | the rule fails | none |
| 142 | 29.98 | 0.0385 | 0.1196 | 0.2419 | 0.0191 | 1.15 |
| 143 | 30.35 | 0.0116 | 0.0247 | 0.0458 | 0.0000 | 6.44 |
| 144 | 30.72 | 0.0190 | 0.0436 | 0.0824 | 0.0667 | 1.44 |

Over the whole mesh at 300 K, with the branches numbered by frequency and the means weighted by heat capacity:

| Branch | Mean THz | Heat capacity (kJ/(m³ K)) | Mean speed (km/s) | Mean width (THz) | Particle conductivity (mW/(m K)) |
| --- | --- | --- | --- | --- | --- |
| 1 | 0.61 | 13.5 | 0.903 | 0.0778 | 26.9 |
| 2 | 0.71 | 13.5 | 0.786 | 0.0804 | 22.8 |
| 3 | 0.83 | 13.5 | 0.614 | 0.0958 | 13.5 |
| 4 | 0.90 | 13.6 | 0.554 | 0.1011 | 3.9 |
| 5 | 0.96 | 13.6 | 0.464 | 0.1044 | 2.6 |
| 6 | 1.02 | 13.6 | 0.385 | 0.1075 | 1.6 |
| 7 | 1.08 | 13.6 | 0.375 | 0.1060 | 1.7 |
| 8 | 1.13 | 13.6 | 0.329 | 0.1090 | 1.0 |
| 9 | 1.18 | 13.6 | 0.280 | 0.1120 | 0.6 |
| 10 | 1.22 | 13.6 | 0.281 | 0.1066 | 0.7 |
| 11 | 1.27 | 13.6 | 0.233 | 0.1058 | 0.5 |
| 12 | 1.30 | 13.6 | 0.245 | 0.1133 | 0.5 |
| 13 | 1.34 | 13.6 | 0.213 | 0.1130 | 0.4 |
| 14 | 1.37 | 13.6 | 0.210 | 0.1155 | 0.4 |
| 15 | 1.40 | 13.6 | 0.220 | 0.1214 | 0.4 |
| 16 | 1.44 | 13.6 | 0.231 | 0.1192 | 0.4 |
| 17 | 1.47 | 13.6 | 0.242 | 0.1263 | 0.5 |
| 18 | 1.50 | 13.6 | 0.215 | 0.1269 | 0.3 |
| 19 | 1.54 | 13.6 | 0.245 | 0.1299 | 0.5 |
| 20 | 1.57 | 13.6 | 0.242 | 0.1261 | 0.4 |
| 21 | 1.61 | 13.6 | 0.242 | 0.1337 | 0.4 |
| 22 | 1.64 | 13.6 | 0.236 | 0.1408 | 0.4 |
| 23 | 1.68 | 13.6 | 0.199 | 0.1437 | 0.3 |
| 24 | 1.71 | 13.6 | 0.185 | 0.1481 | 0.2 |
| 25 | 1.75 | 13.5 | 0.232 | 0.1488 | 0.3 |
| 26 | 1.78 | 13.5 | 0.236 | 0.1501 | 0.3 |
| 27 | 1.82 | 13.5 | 0.227 | 0.1522 | 0.3 |
| 28 | 1.85 | 13.5 | 0.203 | 0.1489 | 0.2 |
| 29 | 1.89 | 13.5 | 0.231 | 0.1503 | 0.3 |
| 30 | 1.92 | 13.5 | 0.231 | 0.1484 | 0.3 |
| 31 | 1.96 | 13.5 | 0.232 | 0.1575 | 0.3 |
| 32 | 1.99 | 13.5 | 0.243 | 0.1629 | 0.3 |
| 33 | 2.02 | 13.5 | 0.240 | 0.1665 | 0.3 |
| 34 | 2.06 | 13.5 | 0.240 | 0.1629 | 0.3 |
| 35 | 2.09 | 13.5 | 0.195 | 0.1663 | 0.2 |
| 36 | 2.13 | 13.5 | 0.187 | 0.1736 | 0.2 |
| 37 | 2.17 | 13.5 | 0.217 | 0.1649 | 0.3 |
| 38 | 2.21 | 13.5 | 0.179 | 0.1723 | 0.2 |
| 39 | 2.26 | 13.5 | 0.237 | 0.1794 | 0.3 |
| 40 | 2.30 | 13.5 | 0.241 | 0.1752 | 0.4 |
| 41 | 2.35 | 13.5 | 0.266 | 0.1709 | 0.4 |
| 42 | 2.40 | 13.5 | 0.265 | 0.1888 | 0.4 |
| 43 | 2.44 | 13.5 | 0.258 | 0.1996 | 0.3 |
| 44 | 2.50 | 13.5 | 0.282 | 0.2388 | 0.3 |
| 45 | 2.58 | 13.4 | 0.224 | 0.2763 | 0.2 |
| 46 | 2.63 | 13.4 | 0.223 | 0.3086 | 0.2 |
| 47 | 2.68 | 13.4 | 0.224 | 0.3505 | 0.1 |
| 48 | 2.74 | 13.4 | 0.233 | 0.3538 | 0.1 |
| 49 | 2.79 | 13.4 | 0.227 | 0.3489 | 0.1 |
| 50 | 2.83 | 13.4 | 0.234 | 0.3564 | 0.1 |
| 51 | 2.87 | 13.4 | 0.209 | 0.3556 | 0.1 |
| 52 | 2.93 | 13.4 | 0.221 | 0.3922 | 0.1 |
| 53 | 2.99 | 13.4 | 0.222 | 0.3853 | 0.1 |
| 54 | 3.04 | 13.4 | 0.250 | 0.4078 | 0.1 |
| 55 | 3.10 | 13.4 | 0.273 | 0.3939 | 0.2 |
| 56 | 3.17 | 13.3 | 0.295 | 0.4222 | 0.2 |
| 57 | 3.23 | 13.3 | 0.250 | 0.3910 | 0.2 |
| 58 | 3.28 | 13.3 | 0.266 | 0.3994 | 0.2 |
| 59 | 3.36 | 13.3 | 0.300 | 0.3615 | 0.2 |
| 60 | 3.43 | 13.3 | 0.237 | 0.3566 | 0.1 |
| 61 | 3.51 | 13.3 | 0.259 | 0.3564 | 0.2 |
| 62 | 3.61 | 13.3 | 0.247 | 0.3100 | 0.2 |
| 63 | 3.68 | 13.2 | 0.259 | 0.3404 | 0.2 |
| 64 | 3.73 | 13.2 | 0.214 | 0.3268 | 0.2 |
| 65 | 3.79 | 13.2 | 0.243 | 0.3098 | 0.2 |
| 66 | 3.84 | 13.2 | 0.239 | 0.3029 | 0.2 |
| 67 | 3.91 | 13.2 | 0.310 | 0.3064 | 0.3 |
| 68 | 3.98 | 13.2 | 0.293 | 0.3272 | 0.2 |
| 69 | 4.05 | 13.2 | 0.297 | 0.3142 | 0.2 |
| 70 | 4.11 | 13.2 | 0.255 | 0.3384 | 0.2 |
| 71 | 4.17 | 13.1 | 0.271 | 0.3103 | 0.2 |
| 72 | 4.24 | 13.1 | 0.263 | 0.3233 | 0.2 |
| 73 | 4.35 | 13.1 | 0.218 | 0.3819 | 0.1 |
| 74 | 4.42 | 13.1 | 0.229 | 0.3853 | 0.1 |
| 75 | 4.49 | 13.1 | 0.205 | 0.3844 | 0.1 |
| 76 | 4.56 | 13.0 | 0.172 | 0.3796 | 0.1 |
| 77 | 4.63 | 13.0 | 0.155 | 0.3684 | 0.1 |
| 78 | 4.71 | 13.0 | 0.226 | 0.3855 | 0.1 |
| 79 | 4.82 | 13.0 | 0.252 | 0.4025 | 0.1 |
| 80 | 4.91 | 13.0 | 0.224 | 0.3648 | 0.1 |
| 81 | 5.02 | 12.9 | 0.330 | 0.4159 | 0.2 |
| 82 | 5.17 | 12.9 | 0.290 | 0.4110 | 0.2 |
| 83 | 5.94 | 12.7 | 0.250 | 0.7656 | 0.1 |
| 84 | 6.34 | 12.5 | 0.378 | 0.4042 | 0.4 |
| 85 | 6.64 | 12.4 | 0.141 | 0.2796 | 0.1 |
| 86 | 6.73 | 12.4 | 0.175 | 0.3216 | 0.1 |
| 87 | 6.81 | 12.4 | 0.299 | 0.2579 | 0.3 |
| 88 | 7.20 | 12.2 | 0.244 | 0.2004 | 0.3 |
| 89 | 7.47 | 12.1 | 0.195 | 0.2707 | 0.1 |
| 90 | 7.57 | 12.1 | 0.259 | 0.2737 | 0.2 |
| 91 | 8.41 | 11.8 | 0.170 | 0.1558 | 0.1 |
| 92 | 8.67 | 11.6 | 0.306 | 0.1721 | 0.4 |
| 93 | 8.76 | 11.6 | 0.305 | 0.0943 | 0.9 |
| 94 | 8.87 | 11.6 | 0.158 | 0.1386 | 0.1 |
| 95 | 9.02 | 11.5 | 0.278 | 0.1776 | 0.3 |
| 96 | 9.11 | 11.5 | 0.241 | 0.1440 | 0.3 |
| 97 | 9.39 | 11.3 | 0.153 | 0.1604 | 0.1 |
| 98 | 9.48 | 11.3 | 0.142 | 0.1375 | 0.1 |
| 99 | 9.56 | 11.3 | 0.118 | 0.1346 | 0.1 |
| 100 | 9.63 | 11.2 | 0.226 | 0.1724 | 0.2 |
| 101 | 9.68 | 11.2 | 0.227 | 0.1660 | 0.2 |
| 102 | 9.75 | 11.2 | 0.200 | 0.1786 | 0.2 |
| 103 | 9.81 | 11.2 | 0.272 | 0.1919 | 0.3 |
| 104 | 9.89 | 11.1 | 0.257 | 0.1766 | 0.3 |
| 105 | 9.97 | 11.1 | 0.216 | 0.1617 | 0.2 |
| 106 | 10.10 | 11.0 | 0.356 | 0.1378 | 0.7 |
| 107 | 10.52 | 10.8 | 0.236 | 0.0478 | 1.0 |
| 108 | 10.71 | 10.7 | 0.353 | 0.0437 | 2.1 |
| 109 | 10.96 | 10.6 | 0.200 | 0.0626 | 0.4 |
| 110 | 11.13 | 10.5 | 0.239 | 0.0672 | 0.6 |
| 111 | 11.29 | 10.5 | 0.094 | 0.0879 | 0.1 |
| 112 | 11.44 | 10.4 | 0.181 | 0.0996 | 0.2 |
| 113 | 11.67 | 10.3 | 0.105 | 0.1158 | 0.1 |
| 114 | 11.83 | 10.2 | 0.189 | 0.0978 | 0.3 |
| 115 | 11.95 | 10.1 | 0.188 | 0.0582 | 0.4 |
| 116 | 12.36 | 9.9 | 0.243 | 0.0807 | 0.6 |
| 117 | 12.59 | 9.8 | 0.049 | 0.3285 | 0.0 |
| 118 | 16.54 | 7.8 | 0.088 | 0.1664 | 0.0 |
| 119 | 16.87 | 7.7 | 0.095 | 0.1045 | 0.0 |
| 120 | 17.31 | 7.5 | 0.058 | 0.1437 | 0.0 |
| 121 | 21.79 | 5.4 | 0.277 | 0.0939 | 0.3 |
| 122 | 22.01 | 5.3 | 0.256 | 0.0664 | 0.3 |
| 123 | 22.15 | 5.2 | 0.242 | 0.0696 | 0.3 |
| 124 | 22.32 | 5.2 | 0.322 | 0.0631 | 0.7 |
| 125 | 22.55 | 5.1 | 0.434 | 0.0679 | 1.1 |
| 126 | 22.75 | 5.0 | 0.296 | 0.1161 | 0.2 |
| 127 | 23.40 | 4.7 | 0.344 | 0.0924 | 0.5 |
| 128 | 23.79 | 4.6 | 0.309 | 0.0798 | 0.4 |
| 129 | 23.88 | 4.6 | 0.280 | 0.0776 | 0.4 |
| 130 | 24.07 | 4.5 | 0.217 | 0.0873 | 0.2 |
| 131 | 24.17 | 4.5 | 0.232 | 0.0957 | 0.2 |
| 132 | 24.28 | 4.4 | 0.292 | 0.0918 | 0.4 |
| 133 | 24.38 | 4.4 | 0.305 | 0.0609 | 0.4 |
| 134 | 24.55 | 4.3 | 0.377 | 0.0889 | 1.6 |
| 135 | 24.65 | 4.3 | 0.259 | 0.0835 | 0.3 |
| 136 | 24.80 | 4.2 | 0.457 | 0.0734 | 1.0 |
| 137 | 24.99 | 4.2 | 0.132 | 0.2230 | 0.0 |
| 138 | 25.07 | 4.1 | 0.254 | 0.2001 | 0.5 |
| 139 | 25.13 | 4.1 | 0.308 | 0.1395 | 0.4 |
| 140 | 25.51 | 4.0 | 0.455 | 0.1252 | 0.5 |
| 141 | 27.75 | 3.2 | 0.044 | the rule fails | 0.0 |
| 142 | 30.12 | 2.6 | 0.467 | 0.0899 | 0.6 |
| 143 | 30.51 | 2.5 | 0.509 | 0.0531 | 1.3 |
| 144 | 30.75 | 2.4 | 0.325 | 0.1244 | 0.2 |

The heat capacity comes to 1.62 MJ/(m³ K), and the last column to 0.116 W/(m K). The mean mode moves at 0.26 km/s and has a width of 0.22 THz, against a mean spacing between branches of 30.94/144 = 0.21 THz. Weighted by the particle conductivity, the median speed is 1.24 km/s, the median lifetime 3.4 ps and the median mean free path 3.7 nm.

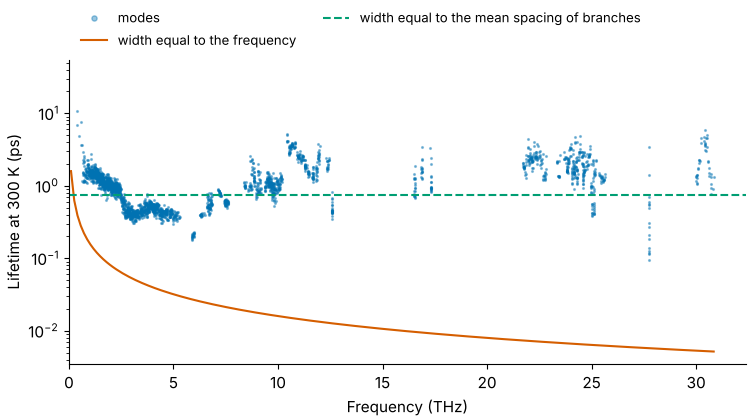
The lifetimes at 300 K of 2,500 modes of S236, picked at random from the mesh's distinct wave vectors. Modes below the dashed line overlap their neighbours, as do some above it where branches crowd. Below the solid line a mode would hardly oscillate, and none of those drawn lies there. The short lifetimes in flat branches from 27.7 THz up are probably artefacts of the rule for isotopes, which fails there.

#### The conductivity

Conductivities are in W/(m K). x, y and z are the Cartesian axes in which the conventional cell's unit vectors are a = (1.000, 0.000, 0.000), b = (−0.016, 1.000, 0.000), c = (−0.011, −0.289, 0.957).

| T (K) | xx | yy | zz | yz | xz | xy | Mean as particles | Mean between branches | Mean in total | Width ÷ frequency, capped at 100%, mean by heat capacity |
| --- | --- | --- | --- | --- | --- | --- | --- | --- | --- | --- |
| 50 | 0.888 | 0.761 | 0.607 | 0.004 | −0.009 | 0.037 | 0.651 | 0.102 | 0.752 | 1.4% |
| 100 | 0.543 | 0.487 | 0.424 | −0.004 | −0.009 | 0.022 | 0.297 | 0.187 | 0.485 | 2.8% |
| 150 | 0.467 | 0.431 | 0.387 | −0.005 | −0.008 | 0.020 | 0.202 | 0.226 | 0.428 | 4.0% |
| 200 | 0.436 | 0.409 | 0.375 | −0.006 | −0.007 | 0.018 | 0.158 | 0.249 | 0.407 | 5.0% |
| 300 | 0.415 | 0.393 | 0.369 | −0.006 | −0.005 | 0.016 | 0.116 | 0.276 | 0.392 | 6.9% |
| 400 | 0.409 | 0.386 | 0.369 | −0.006 | −0.004 | 0.014 | 0.095 | 0.293 | 0.388 | 8.7% |
| 500 | 0.405 | 0.382 | 0.370 | −0.006 | −0.003 | 0.013 | 0.081 | 0.305 | 0.386 | 10.6% |
| 600 | 0.402 | 0.379 | 0.371 | −0.006 | −0.002 | 0.012 | 0.070 | 0.314 | 0.384 | 12.5% |
| 750 | 0.399 | 0.376 | 0.372 | −0.006 | −0.002 | 0.011 | 0.059 | 0.323 | 0.382 | 15.3% |
| 900 | 0.396 | 0.374 | 0.374 | −0.005 | −0.001 | 0.010 | 0.051 | 0.331 | 0.381 | 18.2% |

At 300 K the principal values are 0.368, 0.385 and 0.424, and the terms between branches give 70% of the mean. From 300 to 600 K the mean goes as T to the power −0.03, where particles with a classical heat capacity would give −1. The value at 50 K hangs on few modes, and is the least sure.

With the heat capacity C, the mean conductivity gives the diffusivity κ/C, which sets how fast a change of temperature spreads, and the effusivity √(κC), which sets how much heat a surface takes up.

| T (K) | κ (W/(m K)) | C (MJ/(m³ K)) | Diffusivity (mm²/s) | Effusivity (W √s/(m² K)) |
| --- | --- | --- | --- | --- |
| 100 | 0.485 | 1.08 | 0.447 | 720 |
| 300 | 0.392 | 1.62 | 0.242 | 800 |
| 600 | 0.384 | 1.84 | 0.209 | 840 |

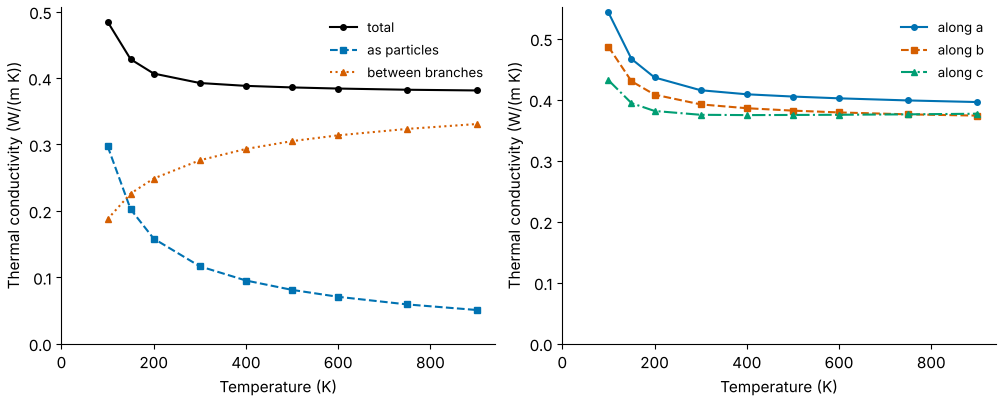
The lattice's thermal conductivity of S236, from the first run (on a mesh, with Lorentzian lines), as the mean over directions with its two parts (left), and in total along the conventional cell's axes (right).

#### Which phonons carry it

| Frequency (THz) | Particle conductivity at 300 K (mW/(m K)) |
| --- | --- |
| 0.00 to 1.55 | 78.9 |
| 1.55 to 3.09 | 9.2 |
| 3.09 to 4.64 | 3.7 |
| 4.64 to 6.18 | 0.9 |
| 6.18 to 7.73 | 1.4 |
| 7.73 to 9.27 | 2.2 |
| 9.27 to 10.82 | 5.5 |
| 10.82 to 12.36 | 2.2 |
| 12.36 to 13.91 | 0.5 |
| 13.91 to 15.45 | 0.0 |
| 15.45 to 17.00 | 0.1 |
| 17.00 to 18.54 | 0.0 |
| 18.54 to 20.09 | 0.0 |
| 20.09 to 21.63 | 0.0 |
| 21.63 to 23.18 | 2.9 |
| 23.18 to 24.72 | 4.5 |
| 24.72 to 26.27 | 2.3 |
| 26.27 to 27.81 | 0.0 |
| 27.81 to 29.36 | 0.0 |
| 29.36 to 30.90 | 2.0 |

| Mean free path up to (nm) | Share of the particle conductivity |
| --- | --- |
| 0.12 | 1.7% |
| 0.24 | 7.8% |
| 0.48 | 18.7% |
| 0.96 | 29.6% |
| 1.9 | 40.9% |
| 3.9 | 50.4% |
| 7.7 | 60.7% |
| 15 | 76.7% |

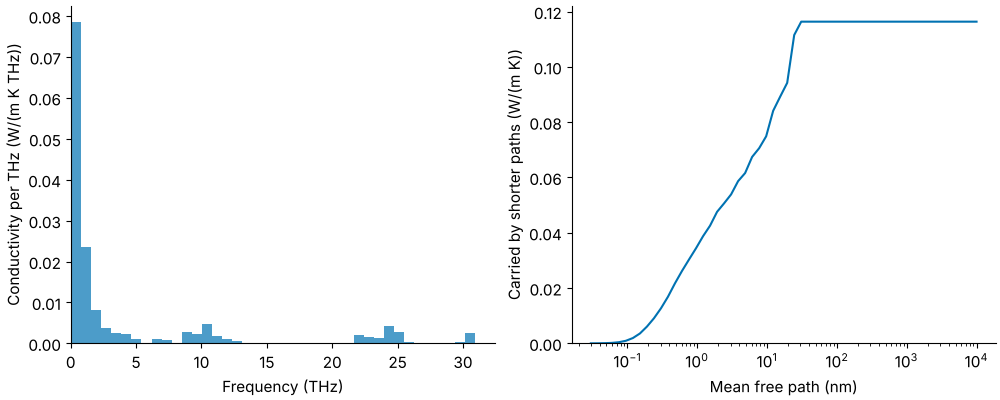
Which phonons of S236 carry the particle part of the conductivity at 300 K, by frequency (left) and accumulated over mean free path (right). Half of it comes from under 0.7 THz, and half from paths shorter than 3.7 nm.

Walls a distance L apart add a rate of about v/L to each mode. This is the mean conductivity with them, taking the terms between branches as unchanged, beside that of an isotopically pure crystal.

| T (K) | Large crystal | L = 10 nm | L = 30 nm | L = 100 nm | L = 1,000 nm | No isotopes |
| --- | --- | --- | --- | --- | --- | --- |
| 100 | 0.485 | 0.315 | 0.368 | 0.424 | 0.476 | 0.486 |
| 300 | 0.392 | 0.354 | 0.372 | 0.384 | 0.391 | 0.399 |
| 600 | 0.384 | 0.369 | 0.377 | 0.382 | 0.384 | 0.390 |

#### Convergence

At 300 K, as means over directions in W/(m K):

| Run | Wave vectors | Range of the constants (Å) | As particles | Between branches | Total |
| --- | --- | --- | --- | --- | --- |
| Main | 108 | 5.99 | 0.116 | 0.276 | 0.392 |
| Coarser mesh | 32 | 5.99 | 0.077 | 0.278 | 0.355 |
| Coarser mesh and shorter range | 32 | 4.91 | 0.075 | 0.279 | 0.354 |

The bar below also uses the test against r²SCAN+rVV10 that was made for the thermal expansion, in which the potential's harmonic forces were 1.01 times DFT's, and its anharmonic ones 1.01 times.

The runs' differences give an error bar on the mean at 300 K. Where the finer mesh gives more, what a mesh misses is taken to go as its spacing. The particle part goes as the harmonic constants to the power 3.5, over the square of the cubic ones, and the coherence roughly as the root of the harmonic ones. Scaling each set to match DFT's forces gives the last two rows.

| Source | Arithmetic | Change (W/(m K)) |
| --- | --- | --- |
| Mesh, carried on to an endless one | (0.392 − 0.355)/(∛(108/32) − 1) | 0.074 |
| Range of the constants | 0.354 − 0.355 | −0.001 |
| The potential against DFT, in the particle part | 0.116 × (1.01²/1.01^3.5 − 1) | −0.002 |
| The potential against DFT, in the coherence | 0.276 × (1/√1.01 − 1) | −0.001 |

The root of the sum of their squares is 0.074 W/(m K).

A finite mesh misses the longest sound waves, and relaxation times treat collisions that keep the crystal momentum as if they resisted the flow. Both tend to make the value too low, and leaving out four-phonon scattering and defects makes it too high.

### The polymorph's values

At 300 K the mean is 0.39 ± 0.07 W/(m K). That bar is the mean's alone, and covers the mesh and the range of the third-order constants, and the potential's difference from DFT. It doesn't cover the harmonic supercell's size, four-phonon scattering, the shift of frequencies with temperature or defects, which may matter more.

At 300 K S236 conducts 0.415, 0.392 and 0.375 W/(m K) along its conventional axes a, b and c. Half of its particle part comes from mean free paths under 3.7 nm, and grains of 30 nm would bring the mean down to 0.372 W/(m K).

With the force constants interpolated between the supercell's own wave vectors, S236 has imaginary modes down to 0.05i THz, which are left out of any sum that meets them. They may be artefacts of that interpolation. In S236 42% of the rms force at 300 K isn't harmonic, so its values at that temperature and above are rough. No separate long-range electric term is added to the phonons, so the splitting of longitudinal from transverse optical modes is missing at Γ and rough near it. The values are for a perfect crystal, and assume that the phase survives at each temperature.

The terms between branches here have Lorentzian lines, which overstate the pairs of modes that lie far apart in frequency. A rough test took the modes as damped oscillators instead, with 16 wave vectors, a small supercell and the widths found before. At 300 K it lowers the mean conductivity of S236 by 5%, or 6% in the worst direction. So the values with Lorentzians are probably too high by about that much, which their bars don't cover.

Further known sources of error: the Lorentzian lines, which overstate the terms between branches.

## Powder patterns and thermal motion of polymorph S236

DFT here is VASP in r²SCAN+rVV10.

The phonons here are calculated in the learned interatomic potential that was used for the structure search.

A powder pattern is how a laboratory would recognise the phase. The lines' places follow from the cell by Bragg's law, λ = 2d sin θ, and their strengths from the structure factor F = Σ f·exp(−2π² g·U·g)·exp(2πi g·r), summed over the atoms. Here g is the reciprocal vector of length 1/d, r an atom's place, U its tensor of mean square displacements, and f its scattering strength. For X-rays f starts at the atomic number and falls with sin θ/λ, and for neutrons it's a fixed length, which doesn't grow with the atomic number. Both come from standard tables for neutral, natural atoms. The wavelength is set to λ = 1.5406 Å (copper Kα₁) throughout.

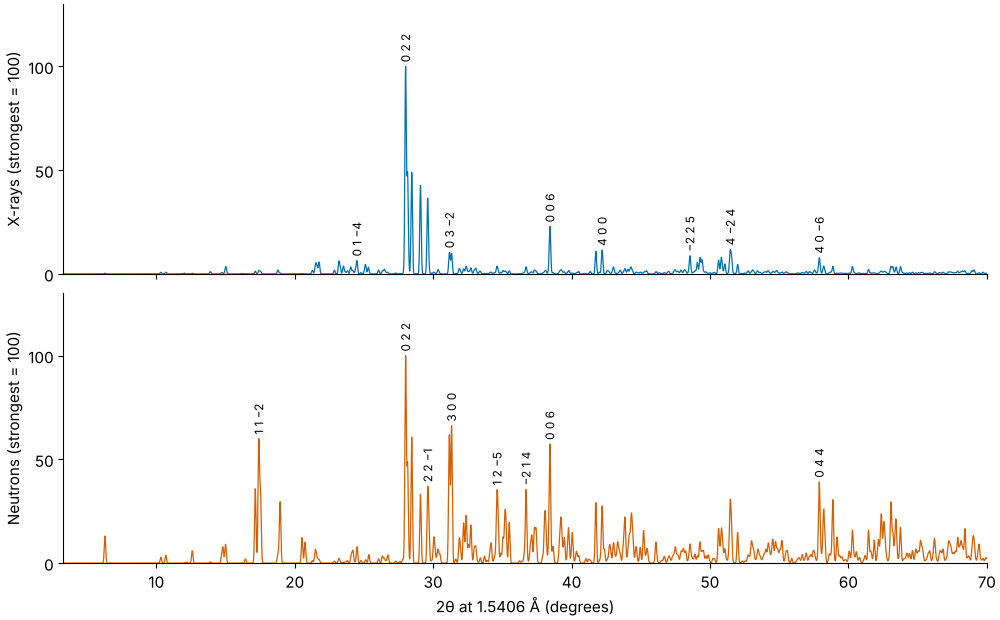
The calculated powder pattern of S236, for X-rays (top) and neutrons (bottom). Lines are given a full width of 0.12°, and some strong peaks are labelled, in the conventional cell of S236, by the reflection that adds the most at their top.

### Polymorph S236

DFT's static cell, in P1, has a = 8.491, b = 8.579 and c = 14.526 Å, with α = 106.8°, β = 90.6° and γ = 90.9°. The thermal strain comes from the learned potential's phonons in twelve strained cells. To first order it is the elastic compliance times Σ E·γ/V, where E is a mode's energy with its zero-point part, γ its Grüneisen tensor and V the volume. At 300 K that gives 0.81%, 0.80% and 0.97% along a, b and c. The cell then has a = 8.560, b = 8.648 and c = 14.668 Å, with α = 106.8°, β = 90.5° and γ = 91.0°, which is 2.6% larger in volume. The fractional coordinates are left as DFT's.

#### Thermal motion

An atom of mass m has U = Σ E·e·e*/(m·ω²), averaged over the mesh's wave vectors and summed over the branches, where E is a mode's energy with its zero-point part and e the atom's part of its eigenvector. These come from the learned potential's harmonic phonons, on a mesh of 8×8×6. A finite mesh misses a little of the longest waves' motion. At 300 K the distinct sites have the following, in Å², with B = 8π²U for the mean.

| Element and Wyckoff letter | x | y | z | Least U | Middle | Greatest | Mean U | B |
| --- | --- | --- | --- | --- | --- | --- | --- | --- |
| O a | 0.5602 | 0.3896 | 0.3253 | 0.0132 | 0.0200 | 0.0324 | 0.0219 | 1.73 |
| O a | 0.1240 | 0.0854 | 0.3761 | 0.0111 | 0.0353 | 0.0463 | 0.0309 | 2.44 |
| O a | 0.8327 | 0.6065 | 0.9020 | 0.0112 | 0.0311 | 0.0377 | 0.0267 | 2.11 |
| O a | 0.2333 | 0.0503 | 0.9988 | 0.0123 | 0.0219 | 0.0240 | 0.0194 | 1.53 |
| O a | 0.1816 | 0.2736 | 0.8958 | 0.0113 | 0.0252 | 0.0404 | 0.0256 | 2.02 |
| O a | 0.7562 | 0.6222 | 0.3409 | 0.0137 | 0.0188 | 0.0245 | 0.0190 | 1.50 |
| O a | 0.1546 | 0.3728 | 0.0984 | 0.0169 | 0.0275 | 0.0412 | 0.0285 | 2.25 |
| O a | 0.8154 | 0.3990 | 0.4184 | 0.0117 | 0.0266 | 0.0840 | 0.0408 | 3.22 |
| O a | 0.5524 | 0.7094 | 0.9990 | 0.0114 | 0.0226 | 0.0259 | 0.0200 | 1.58 |
| O a | 0.4520 | 0.2984 | 0.0114 | 0.0119 | 0.0190 | 0.0363 | 0.0224 | 1.77 |
| O a | 0.7722 | 0.8623 | 0.6644 | 0.0110 | 0.0271 | 0.0306 | 0.0229 | 1.81 |
| O a | 0.4505 | 0.5578 | 0.6733 | 0.0117 | 0.0218 | 0.0258 | 0.0198 | 1.56 |
| O a | 0.2245 | 0.7829 | 0.6686 | 0.0123 | 0.0230 | 0.0244 | 0.0199 | 1.57 |
| O a | 0.7840 | 0.9359 | 0.9951 | 0.0120 | 0.0208 | 0.0229 | 0.0186 | 1.47 |
| O a | 0.1752 | 0.4571 | 0.5645 | 0.0121 | 0.0272 | 0.0876 | 0.0423 | 3.34 |
| O a | 0.8323 | 0.7158 | 0.1057 | 0.0131 | 0.0256 | 0.0390 | 0.0259 | 2.05 |
| O a | 0.5319 | 0.1136 | 0.6617 | 0.0113 | 0.0307 | 0.0343 | 0.0254 | 2.01 |
| O a | 0.1648 | 0.5501 | 0.7643 | 0.0110 | 0.0338 | 0.0918 | 0.0456 | 3.60 |
| O a | 0.8186 | 0.3454 | 0.2353 | 0.0135 | 0.0281 | 0.0849 | 0.0422 | 3.33 |
| O a | 0.4398 | 0.9265 | 0.3857 | 0.0128 | 0.0277 | 0.0487 | 0.0297 | 2.35 |
| O a | 0.2867 | 0.9005 | 0.1958 | 0.0118 | 0.0303 | 0.0336 | 0.0252 | 1.99 |
| O a | 0.8444 | 0.1211 | 0.5628 | 0.0107 | 0.0377 | 0.0453 | 0.0312 | 2.47 |
| O a | 0.1434 | 0.7150 | 0.3198 | 0.0111 | 0.0266 | 0.0444 | 0.0274 | 2.16 |
| O a | 0.8284 | 0.2114 | 0.7808 | 0.0115 | 0.0333 | 0.0389 | 0.0279 | 2.20 |
| Na a | 0.9903 | 0.2702 | 0.4856 | 0.0150 | 0.0170 | 0.0176 | 0.0165 | 1.31 |
| Na a | 0.0078 | 0.4124 | 0.8353 | 0.0156 | 0.0168 | 0.0209 | 0.0178 | 1.41 |
| Na a | 0.9560 | 0.5765 | 0.2092 | 0.0184 | 0.0210 | 0.0380 | 0.0258 | 2.04 |
| P a | 0.7375 | 0.4374 | 0.3304 | 0.0118 | 0.0135 | 0.0191 | 0.0148 | 1.17 |
| V a | 0.2546 | 0.2504 | 0.0020 | 0.0105 | 0.0112 | 0.0157 | 0.0125 | 0.98 |
| V a | 0.7511 | 0.7410 | 0.0009 | 0.0102 | 0.0111 | 0.0131 | 0.0114 | 0.90 |
| As a | 0.2534 | 0.5868 | 0.6679 | 0.0096 | 0.0119 | 0.0180 | 0.0132 | 1.04 |
| Nb a | 0.7445 | 0.0770 | 0.6666 | 0.0089 | 0.0107 | 0.0115 | 0.0104 | 0.82 |
| Nb a | 0.2486 | 0.9071 | 0.3212 | 0.0100 | 0.0107 | 0.0122 | 0.0110 | 0.86 |
| Cs a | 0.5078 | 0.5957 | 0.1778 | 0.0151 | 0.0191 | 0.0275 | 0.0206 | 1.62 |
| Cs a | 0.5291 | 0.0880 | 0.1393 | 0.0167 | 0.0187 | 0.0220 | 0.0191 | 1.51 |
| Cs a | 0.8109 | 0.3092 | 0.0026 | 0.0198 | 0.0214 | 0.0242 | 0.0218 | 1.72 |
| Cs a | 0.2175 | 0.3903 | 0.3221 | 0.0197 | 0.0237 | 0.0362 | 0.0265 | 2.09 |
| Cs a | 0.4937 | 0.9089 | 0.8391 | 0.0246 | 0.0288 | 0.0293 | 0.0276 | 2.18 |
| Cs a | 0.9916 | 0.7311 | 0.5012 | 0.0145 | 0.0194 | 0.0299 | 0.0213 | 1.68 |
| Cs a | 0.4951 | 0.4113 | 0.8375 | 0.0140 | 0.0178 | 0.0223 | 0.0180 | 1.42 |
| Cs a | 0.7991 | 0.5308 | 0.6768 | 0.0171 | 0.0225 | 0.0341 | 0.0246 | 1.94 |
| Cs a | 0.1980 | 0.6854 | 0.0085 | 0.0189 | 0.0198 | 0.0298 | 0.0228 | 1.80 |
| Cs a | 0.0061 | 0.9138 | 0.8370 | 0.0149 | 0.0186 | 0.0251 | 0.0195 | 1.54 |
| Cs a | 0.4988 | 0.2645 | 0.4967 | 0.0167 | 0.0178 | 0.0354 | 0.0233 | 1.84 |
| Cs a | 0.0069 | 0.0652 | 0.1505 | 0.0158 | 0.0172 | 0.0182 | 0.0171 | 1.35 |
| Cs a | 0.5052 | 0.7273 | 0.5096 | 0.0164 | 0.0240 | 0.0257 | 0.0220 | 1.74 |
| Cs a | 0.7763 | 0.9574 | 0.3432 | 0.0183 | 0.0296 | 0.0298 | 0.0259 | 2.05 |
| Cs a | 0.1962 | 0.1313 | 0.6625 | 0.0158 | 0.0281 | 0.0407 | 0.0282 | 2.23 |

| T (K) | Mean U of O | Mean U of Na | Mean U of P | Mean U of V | Mean U of As | Mean U of Nb | Mean U of Cs |
| --- | --- | --- | --- | --- | --- | --- | --- |
| 0 | 0.0055 | 0.0045 | 0.0023 | 0.0019 | 0.0018 | 0.0015 | 0.0023 |
| 100 | 0.0107 | 0.0080 | 0.0056 | 0.0045 | 0.0047 | 0.0039 | 0.0078 |
| 200 | 0.0189 | 0.0138 | 0.0101 | 0.0081 | 0.0089 | 0.0072 | 0.0151 |
| 300 | 0.0275 | 0.0200 | 0.0148 | 0.0120 | 0.0132 | 0.0107 | 0.0226 |
| 400 | 0.0362 | 0.0264 | 0.0196 | 0.0158 | 0.0174 | 0.0141 | 0.0300 |
| 600 | 0.0538 | 0.0392 | 0.0291 | 0.0235 | 0.0260 | 0.0211 | 0.0450 |
| 900 | 0.0803 | 0.0586 | 0.0435 | 0.0352 | 0.0390 | 0.0316 | 0.0674 |

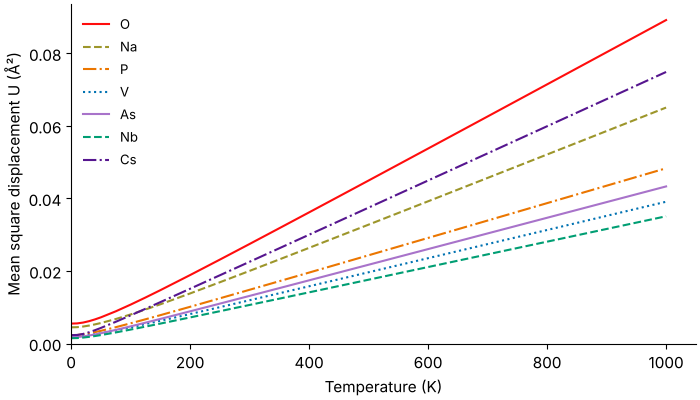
The harmonic mean square displacement along one direction in S236, averaged over directions and over each element's atoms. What remains at 0 K is zero-point motion.

#### The strongest X-ray line, worked through

For 0 2 2, d = 3.1842 Å, so 2θ = 28.00° and sin θ/λ = 0.1570 per Å. Each element's sum is over its atoms in the calculated cell of 48, and holds their phases and thermal factors.

| Element | f (electrons) | Sum, real part | Imaginary part |
| --- | --- | --- | --- |
| O | 6.35 | 2.569 | −0.297 |
| Na | 8.92 | −2.781 | −0.453 |
| P | 11.43 | −0.945 | −0.214 |
| V | 18.42 | −1.943 | 0.069 |
| As | 28.00 | −0.970 | −0.057 |
| Nb | 34.50 | −1.919 | 0.342 |
| Cs | 46.82 | −13.058 | 0.474 |

Adding f times each sum gives |F| = 760.2 electrons. The line's strength is |F|² times the number of equivalent reflections, 2, times the Lorentz and polarisation factor (1 + cos²2θ)/(sin²θ·cos θ) = 31.3. Neutrons have the same form without the factor 1 + cos²2θ.

#### Lines

From 2θ = 3.1° to 70°, 597 distinct reflections reach 1% of the strongest for X-rays or for neutrons. These are the 150 strongest. Reflections that overlap are listed apart.

| h k l | d (Å) | 2θ (°) | Equivalents | X-ray F (electrons) | X-ray strength (strongest = 100) | Neutron F (fm) | Neutron strength (strongest = 100) |
| --- | --- | --- | --- | --- | --- | --- | --- |
| 0 0 1 | 14.0389 | 6.29 | 2 | 13.3 | 0.6 | 10.5 | 19.9 |
| 0 0 2 | 7.0195 | 12.60 | 2 | 26.1 | 0.6 | 14.1 | 9.1 |
| 1 −1 1 | 5.9757 | 14.81 | 2 | 26.3 | 0.4 | 18.0 | 10.7 |
| 1 1 −1 | 5.9040 | 14.99 | 2 | 73.9 | 3.5 | 18.6 | 11.2 |
| −1 1 1 | 5.1659 | 17.15 | 2 | 73.4 | 2.6 | 46.8 | 54.6 |
| 1 −1 2 | 5.0970 | 17.38 | 2 | 51.3 | 1.2 | 44.6 | 48.3 |
| 1 1 −2 | 5.0848 | 17.43 | 2 | 70.1 | 2.3 | 45.0 | 48.8 |
| 1 1 1 | 5.0537 | 17.53 | 2 | 69.4 | 2.2 | 44.6 | 47.3 |
| 0 1 −3 | 4.6977 | 18.88 | 2 | 34.7 | 0.5 | 17.7 | 6.4 |
| 0 0 3 | 4.6796 | 18.95 | 2 | 46.4 | 0.8 | 45.6 | 42.6 |
| 0 2 −1 | 4.3230 | 20.53 | 2 | 31.2 | 0.3 | 32.7 | 18.7 |
| 2 0 0 | 4.2787 | 20.74 | 2 | 25.7 | 0.2 | 29.8 | 15.2 |
| 1 0 3 | 4.0801 | 21.76 | 2 | 191.0 | 10.7 | 10.6 | 1.8 |
| 1 2 −1 | 3.8321 | 23.19 | 2 | 182.0 | 8.5 | 11.9 | 2.0 |
| 2 1 −1 | 3.7797 | 23.52 | 2 | 169.1 | 7.1 | 6.5 | 0.6 |
| 0 1 −4 | 3.6310 | 24.50 | 2 | 224.0 | 11.5 | 12.7 | 2.0 |
| 2 0 2 | 3.6294 | 24.51 | 2 | 54.1 | 0.7 | 28.4 | 10.0 |
| 2 1 −2 | 3.5414 | 25.13 | 2 | 172.4 | 6.5 | 14.4 | 2.4 |
| 0 2 2 | 3.1842 | 28.00 | 2 | 760.2 | 100.0 | 90.0 | 78.0 |
| 2 0 −3 | 3.1816 | 28.02 | 2 | 756.9 | 99.0 | 89.5 | 77.0 |
| 0 2 −4 | 3.1668 | 28.16 | 2 | 729.0 | 90.9 | 84.8 | 68.5 |
| 2 1 2 | 3.1363 | 28.44 | 2 | 28.0 | 0.1 | 25.6 | 6.1 |
| 2 0 3 | 3.1344 | 28.45 | 2 | 756.8 | 95.8 | 96.3 | 86.7 |
| 2 −2 1 | 3.0677 | 29.09 | 2 | 723.4 | 83.5 | 75.1 | 50.6 |
| 2 2 −1 | 3.0152 | 29.60 | 2 | 676.4 | 70.3 | 74.1 | 47.6 |
| −1 2 2 | 3.0069 | 29.69 | 2 | 163.6 | 4.1 | 54.3 | 25.4 |
| 1 −2 4 | 2.9724 | 30.04 | 2 | 95.6 | 1.4 | 41.4 | 14.4 |
| 2 2 0 | 2.9439 | 30.34 | 2 | 117.4 | 2.0 | 27.5 | 6.2 |
| 0 1 −5 | 2.9294 | 30.49 | 2 | 53.3 | 0.4 | 27.4 | 6.2 |
| 0 3 −1 | 2.8686 | 31.15 | 2 | 227.6 | 7.1 | 83.1 | 54.4 |
| 0 3 −2 | 2.8654 | 31.19 | 2 | 320.3 | 14.1 | 75.7 | 45.1 |
| 3 0 0 | 2.8525 | 31.33 | 2 | 375.8 | 19.2 | 113.3 | 100.0 |
| −2 1 3 | 2.8044 | 31.89 | 2 | 142.0 | 2.6 | 38.1 | 10.9 |
| 1 1 −5 | 2.7786 | 32.19 | 2 | 127.4 | 2.1 | 31.1 | 7.2 |
| 2 1 −4 | 2.7772 | 32.21 | 2 | 124.7 | 2.0 | 45.8 | 15.5 |
| 2 2 −3 | 2.7772 | 32.21 | 2 | 74.7 | 0.7 | 30.9 | 7.1 |
| 1 −1 5 | 2.7646 | 32.36 | 2 | 139.8 | 2.5 | 33.2 | 8.1 |
| 1 1 4 | 2.7633 | 32.37 | 2 | 122.3 | 1.9 | 42.2 | 13.0 |
| 2 −1 4 | 2.7599 | 32.41 | 2 | 82.6 | 0.9 | 34.2 | 8.5 |
| 2 1 3 | 2.7470 | 32.57 | 2 | 133.2 | 2.2 | 39.6 | 11.3 |
| 1 −3 1 | 2.7353 | 32.71 | 2 | 192.1 | 4.6 | 50.0 | 18.0 |
| 2 0 −4 | 2.7338 | 32.73 | 2 | 62.3 | 0.5 | 31.8 | 7.2 |
| 3 −1 0 | 2.7144 | 32.97 | 2 | 167.2 | 3.4 | 38.6 | 10.6 |
| 3 −1 1 | 2.7060 | 33.08 | 2 | 129.3 | 2.0 | 34.5 | 8.4 |
| −1 2 3 | 2.6199 | 34.20 | 2 | 110.3 | 1.4 | 43.9 | 12.8 |
| 1 2 −5 | 2.5906 | 34.60 | 2 | 170.7 | 3.2 | 64.9 | 27.3 |
| 1 −2 5 | 2.5895 | 34.61 | 2 | 163.7 | 2.9 | 46.3 | 13.9 |
| 1 2 3 | 2.5858 | 34.66 | 2 | 125.6 | 1.7 | 47.8 | 14.7 |
| −2 2 2 | 2.5830 | 34.70 | 2 | 105.6 | 1.2 | 53.3 | 18.3 |
| 0 3 1 | 2.5698 | 34.89 | 2 | 115.0 | 1.4 | 33.7 | 7.2 |
| 0 3 −4 | 2.5584 | 35.05 | 2 | 175.3 | 3.3 | 54.1 | 18.5 |
| 2 −2 4 | 2.5485 | 35.19 | 2 | 146.3 | 2.3 | 71.6 | 32.2 |
| 2 2 −4 | 2.5424 | 35.27 | 2 | 122.5 | 1.6 | 59.8 | 22.4 |
| 2 2 2 | 2.5269 | 35.50 | 2 | 169.7 | 3.0 | 69.4 | 29.8 |
| −2 1 4 | 2.4459 | 36.71 | 2 | 230.5 | 5.1 | 87.9 | 44.9 |
| 2 1 −5 | 2.4265 | 37.02 | 2 | 110.3 | 1.2 | 44.6 | 11.4 |
| 3 0 3 | 2.4196 | 37.13 | 2 | 135.4 | 1.7 | 57.1 | 18.6 |
| 2 −1 5 | 2.4080 | 37.31 | 2 | 193.4 | 3.5 | 63.9 | 23.0 |
| 2 1 4 | 2.4006 | 37.43 | 2 | 145.0 | 1.9 | 47.4 | 12.6 |
| 3 −2 1 | 2.4000 | 37.44 | 2 | 48.7 | 0.2 | 35.8 | 7.2 |
| 2 3 −1 | 2.3623 | 38.06 | 2 | 89.9 | 0.7 | 41.1 | 9.2 |
| 3 2 −1 | 2.3622 | 38.06 | 2 | 102.1 | 0.9 | 49.7 | 13.4 |
| 3 −2 2 | 2.3596 | 38.11 | 2 | 92.4 | 0.8 | 36.8 | 7.4 |
| 1 1 −6 | 2.3563 | 38.16 | 2 | 150.9 | 2.0 | 56.3 | 17.2 |
| 1 1 5 | 2.3449 | 38.35 | 2 | 116.2 | 1.2 | 36.7 | 7.2 |
| 2 −3 0 | 2.3410 | 38.42 | 2 | 138.9 | 1.7 | 47.7 | 12.2 |
| 0 0 6 | 2.3398 | 38.44 | 2 | 699.7 | 42.6 | 117.0 | 73.2 |
| −2 2 3 | 2.3267 | 38.67 | 2 | 76.1 | 0.5 | 36.1 | 6.9 |
| 2 3 −3 | 2.3009 | 39.12 | 2 | 151.1 | 1.9 | 49.0 | 12.4 |
| 2 3 0 | 2.2967 | 39.19 | 2 | 112.1 | 1.0 | 38.1 | 7.5 |
| 2 2 −5 | 2.2947 | 39.23 | 2 | 144.9 | 1.7 | 55.8 | 16.0 |
| 2 −2 5 | 2.2932 | 39.26 | 2 | 122.1 | 1.2 | 47.0 | 11.3 |
| −1 2 4 | 2.2886 | 39.34 | 2 | 138.0 | 1.6 | 45.5 | 10.6 |
| −3 2 1 | 2.2819 | 39.46 | 2 | 123.6 | 1.3 | 43.9 | 9.8 |
| 2 2 3 | 2.2795 | 39.50 | 2 | 95.9 | 0.8 | 45.3 | 10.4 |
| 1 2 −6 | 2.2669 | 39.73 | 2 | 54.3 | 0.2 | 36.7 | 6.8 |
| 1 −2 6 | 2.2632 | 39.80 | 2 | 110.2 | 1.0 | 37.4 | 7.0 |
| 1 2 4 | 2.2629 | 39.80 | 2 | 142.7 | 1.6 | 48.4 | 11.8 |
| 1 3 2 | 2.2500 | 40.04 | 2 | 69.8 | 0.4 | 36.3 | 6.5 |
| 1 0 6 | 2.2484 | 40.07 | 2 | 19.3 | 0.0 | 39.1 | 7.6 |
| 3 2 1 | 2.2325 | 40.37 | 2 | 126.8 | 1.3 | 37.5 | 6.9 |
| 0 4 −2 | 2.1615 | 41.75 | 2 | 543.9 | 21.4 | 98.1 | 44.4 |
| 4 0 0 | 2.1394 | 42.21 | 2 | 558.8 | 22.1 | 91.2 | 37.6 |
| 2 1 −6 | 2.1312 | 42.38 | 2 | 44.4 | 0.1 | 45.4 | 9.3 |
| 2 −1 6 | 2.1139 | 42.74 | 2 | 54.6 | 0.2 | 49.9 | 11.0 |
| 3 2 2 | 2.1008 | 43.02 | 2 | 279.3 | 5.3 | 48.5 | 10.3 |
| 0 1 6 | 2.0981 | 43.08 | 2 | 154.7 | 1.6 | 39.3 | 6.7 |
| 1 4 −2 | 2.0872 | 43.32 | 2 | 68.3 | 0.3 | 47.3 | 9.7 |
| 0 4 0 | 2.0690 | 43.72 | 2 | 83.9 | 0.5 | 40.6 | 7.0 |
| 4 1 −1 | 2.0648 | 43.81 | 2 | 104.0 | 0.7 | 43.5 | 8.0 |
| 0 2 5 | 2.0625 | 43.86 | 2 | 79.2 | 0.4 | 41.1 | 7.1 |
| 2 2 −6 | 2.0618 | 43.88 | 2 | 209.1 | 2.8 | 60.3 | 15.4 |
| 2 2 4 | 2.0479 | 44.19 | 2 | 126.4 | 1.0 | 49.6 | 10.3 |
| 2 3 −5 | 2.0448 | 44.26 | 2 | 250.8 | 4.0 | 43.4 | 7.8 |
| 3 −3 1 | 2.0419 | 44.33 | 2 | 112.4 | 0.8 | 82.8 | 28.5 |
| 3 −3 2 | 2.0375 | 44.43 | 2 | 90.5 | 0.5 | 54.7 | 12.4 |
| −1 2 5 | 2.0150 | 44.95 | 2 | 26.0 | 0.0 | 40.0 | 6.5 |
| 3 3 −1 | 2.0040 | 45.21 | 2 | 49.4 | 0.1 | 64.0 | 16.4 |
| 3 2 −5 | 1.9683 | 46.08 | 2 | 127.9 | 0.9 | 46.3 | 8.3 |
| 3 −3 4 | 1.9127 | 47.50 | 2 | 245.5 | 3.3 | 49.3 | 9.0 |
| 2 3 −6 | 1.8914 | 48.07 | 2 | 109.8 | 0.6 | 47.1 | 8.0 |
| −2 2 5 | 1.8737 | 48.55 | 2 | 543.7 | 15.2 | 58.4 | 12.1 |
| 2 2 −7 | 1.8546 | 49.08 | 2 | 460.7 | 10.7 | 31.1 | 3.4 |
| 2 −2 7 | 1.8474 | 49.29 | 2 | 495.0 | 12.2 | 48.1 | 8.0 |
| 2 2 5 | 1.8425 | 49.43 | 2 | 473.0 | 11.1 | 19.1 | 1.3 |
| −3 2 4 | 1.8387 | 49.54 | 2 | 93.5 | 0.4 | 43.9 | 6.6 |
| −2 4 1 | 1.8019 | 50.62 | 2 | 499.2 | 11.7 | 85.6 | 24.3 |
| −4 2 2 | 1.7949 | 50.83 | 2 | 499.4 | 11.6 | 73.7 | 17.9 |
| 1 4 −6 | 1.7926 | 50.90 | 2 | 180.5 | 1.5 | 46.1 | 7.0 |
| 2 −4 5 | 1.7869 | 51.07 | 2 | 450.3 | 9.3 | 55.8 | 10.1 |
| 4 −2 4 | 1.7748 | 51.45 | 2 | 490.5 | 10.9 | 78.1 | 19.7 |
| 2 4 −5 | 1.7743 | 51.46 | 2 | 410.2 | 7.6 | 67.8 | 14.8 |
| 2 4 1 | 1.7720 | 51.53 | 2 | 438.9 | 8.7 | 71.4 | 16.4 |
| 4 2 −4 | 1.7707 | 51.57 | 2 | 425.8 | 8.1 | 57.9 | 10.8 |
| 4 2 2 | 1.7572 | 52.00 | 2 | 449.8 | 8.9 | 84.1 | 22.4 |
| 0 5 −2 | 1.7265 | 52.99 | 2 | 138.2 | 0.8 | 54.6 | 9.2 |
| 0 3 −8 | 1.7238 | 53.08 | 2 | 266.7 | 3.0 | 47.0 | 6.8 |
| 5 0 0 | 1.7115 | 53.50 | 2 | 130.5 | 0.7 | 51.2 | 7.9 |
| 4 2 −5 | 1.6816 | 54.53 | 2 | 128.0 | 0.6 | 52.8 | 8.2 |
| 1 −5 1 | 1.6757 | 54.73 | 2 | 97.5 | 0.4 | 49.8 | 7.2 |
| 0 4 4 | 1.5921 | 57.87 | 2 | 454.4 | 7.1 | 112.7 | 33.9 |
| 4 0 −6 | 1.5908 | 57.92 | 2 | 451.2 | 7.0 | 106.9 | 30.5 |
| 0 4 −8 | 1.5834 | 58.22 | 2 | 390.8 | 5.2 | 94.6 | 23.7 |
| 2 4 3 | 1.5813 | 58.30 | 2 | 116.3 | 0.5 | 59.4 | 9.3 |
| 4 0 6 | 1.5672 | 58.88 | 2 | 450.6 | 6.8 | 125.7 | 41.1 |
| 0 0 9 | 1.5599 | 59.18 | 2 | 65.1 | 0.1 | 82.2 | 17.4 |
| 4 −4 2 | 1.5338 | 60.29 | 2 | 441.0 | 6.1 | 91.1 | 20.8 |
| 4 4 −2 | 1.5076 | 61.45 | 2 | 368.2 | 4.1 | 98.3 | 23.5 |
| −1 5 2 | 1.4985 | 61.87 | 2 | 132.2 | 0.5 | 81.6 | 16.1 |
| −5 1 4 | 1.4921 | 62.16 | 2 | 119.9 | 0.4 | 76.1 | 13.9 |
| 1 −5 7 | 1.4880 | 62.35 | 2 | 117.4 | 0.4 | 68.4 | 11.1 |
| 3 −5 3 | 1.4871 | 62.40 | 2 | 147.6 | 0.6 | 64.7 | 10.0 |
| 1 5 2 | 1.4870 | 62.40 | 2 | 120.3 | 0.4 | 65.2 | 10.1 |
| 1 5 −7 | 1.4840 | 62.54 | 2 | 160.4 | 0.7 | 77.6 | 14.3 |
| 5 1 −5 | 1.4831 | 62.58 | 2 | 101.0 | 0.3 | 70.1 | 11.7 |
| 5 −3 1 | 1.4820 | 62.63 | 2 | 218.2 | 1.4 | 63.8 | 9.7 |
| 2 0 −9 | 1.4727 | 63.08 | 2 | 461.3 | 6.1 | 110.6 | 28.7 |
| 5 −1 5 | 1.4725 | 63.08 | 2 | 97.6 | 0.3 | 67.6 | 10.7 |
| 0 2 8 | 1.4699 | 63.21 | 2 | 453.0 | 5.8 | 87.4 | 17.9 |
| 5 1 4 | 1.4664 | 63.38 | 2 | 159.4 | 0.7 | 73.2 | 12.5 |
| 0 2 −10 | 1.4647 | 63.46 | 2 | 413.9 | 4.8 | 89.1 | 18.5 |
| 2 0 9 | 1.4585 | 63.76 | 2 | 434.5 | 5.3 | 93.5 | 20.2 |
| 0 3 7 | 1.4364 | 64.86 | 2 | 133.6 | 0.5 | 57.9 | 7.6 |
| 0 3 −10 | 1.4296 | 65.21 | 2 | 186.4 | 0.9 | 81.4 | 14.8 |
| 6 −1 2 | 1.3921 | 67.19 | 2 | 195.5 | 1.0 | 61.5 | 8.1 |
| 0 6 0 | 1.3793 | 67.90 | 2 | 301.1 | 2.2 | 88.6 | 16.6 |
| 0 6 −6 | 1.3751 | 68.14 | 2 | 269.6 | 1.8 | 77.8 | 12.7 |
| 6 0 −3 | 1.3700 | 68.42 | 2 | 321.5 | 2.5 | 100.6 | 21.2 |
| 3 0 9 | 1.3600 | 69.00 | 2 | 121.0 | 0.3 | 77.2 | 12.3 |
| 6 0 3 | 1.3586 | 69.08 | 2 | 304.8 | 2.2 | 76.5 | 12.1 |

### Limits

As a test, six supercells were drawn from the harmonic phonons' own distribution of displacements, with zero-point motion. This is the rms force that the harmonic constants miss in them, as a share of the whole, at the first of 100, 300 and 600 K where it passes 40%. The test's supercell is smaller than the phonons', and has harmonic constants of its own. A large share need not shift an element's mean frequency much.

| T (K) | All atoms of S236 | O | Na | P | V | As | Nb | Cs |
| --- | --- | --- | --- | --- | --- | --- | --- | --- |
| 300 | 42% | 50% | 50% | 27% | 21% | 28% | 27% | 46% |

Texture, absorption, anomalous scattering and diffuse scattering are left out. With the force constants interpolated between the supercell's own wave vectors, S236 has imaginary modes down to 0.05i THz, which are left out of any sum that meets them. They may be artefacts of that interpolation. In S236 42% of the rms force at 300 K isn't harmonic, so its values at that temperature and above are rough. No separate long-range electric term is added to the phonons, so the splitting of longitudinal from transverse optical modes is missing at Γ and rough near it.

## Local structure and the atoms' vibrations of polymorph S236

The phonons here are calculated in the learned interatomic potential that was used for the structure search.

Total scattering and X-ray absorption fine structure see distances between atoms, blurred by vibration. Neighbours tend to move together, so the blur is less than their separate motions would give. For two atoms joined by the unit vector d, the mean square relative displacement is σ² = d·U₁·d + d·U₂·d − 2⟨(d·u₁)(d·u₂)⟩, where U is an atom's own mean square displacement and the last term is summed over all the phonons with their phases.

### Polymorph S236

The phonons are the learned potential's, from a supercell of 2016 atoms and a mesh of 8×8×6 wave vectors. Distances are those of its static structure, with no thermal expansion.

#### Near contacts

Each row is a set of contacts that symmetry makes equal, in the first shell of its two elements. Two elements are listed if their shortest distance is within 1.25 times the larger of their nearest-neighbour distances. A shell ends at the widest gap in their distances that begins within 1.35 times the shortest. σ² is in Å². The last column is the share of the two atoms' separate motion at 300 K that their moving together removes.

| Pair | Length (Å) | In the primitive cell | σ² at 20 K | σ² at 100 K | σ² at 200 K | σ² at 300 K | σ² at 450 K | σ² at 600 K | Correlation |
| --- | --- | --- | --- | --- | --- | --- | --- | --- | --- |
| Na–O | 2.216 | 1 | 0.0048 | 0.0054 | 0.0072 | 0.0094 | 0.0131 | 0.0169 | 69% |
| Na–O | 2.240 | 1 | 0.0049 | 0.0054 | 0.0070 | 0.0092 | 0.0127 | 0.0164 | 68% |
| Na–O | 2.245 | 1 | 0.0053 | 0.0057 | 0.0075 | 0.0098 | 0.0136 | 0.0176 | 75% |
| Na–O | 2.246 | 1 | 0.0052 | 0.0057 | 0.0074 | 0.0096 | 0.0134 | 0.0174 | 72% |
| Na–O | 2.250 | 1 | 0.0053 | 0.0060 | 0.0081 | 0.0108 | 0.0152 | 0.0197 | 67% |
| Na–O | 2.270 | 1 | 0.0053 | 0.0060 | 0.0080 | 0.0107 | 0.0150 | 0.0194 | 65% |
| Na–O | 2.285 | 1 | 0.0056 | 0.0066 | 0.0093 | 0.0126 | 0.0178 | 0.0233 | 64% |
| Na–O | 2.299 | 1 | 0.0055 | 0.0064 | 0.0088 | 0.0118 | 0.0167 | 0.0217 | 61% |
| Na–O | 2.310 | 1 | 0.0065 | 0.0075 | 0.0105 | 0.0142 | 0.0203 | 0.0265 | 66% |
| Na–O | 2.413 | 1 | 0.0083 | 0.0104 | 0.0157 | 0.0220 | 0.0318 | 0.0419 | 58% |
| Na–O | 2.425 | 1 | 0.0072 | 0.0097 | 0.0152 | 0.0213 | 0.0309 | 0.0407 | 42% |
| Na–O | 2.504 | 1 | 0.0112 | 0.0167 | 0.0281 | 0.0405 | 0.0595 | 0.0788 | 29% |
| Na–O | 2.691 | 1 | 0.0120 | 0.0238 | 0.0431 | 0.0632 | 0.0937 | 0.1245 | −13% |
| P–O | 1.547 | 1 | 0.0016 | 0.0016 | 0.0016 | 0.0016 | 0.0018 | 0.0020 | 94% |
| P–O | 1.549 | 1 | 0.0016 | 0.0016 | 0.0016 | 0.0017 | 0.0018 | 0.0020 | 95% |
| P–O | 1.550 | 1 | 0.0016 | 0.0016 | 0.0016 | 0.0017 | 0.0018 | 0.0020 | 95% |
| P–O | 1.551 | 1 | 0.0016 | 0.0016 | 0.0016 | 0.0017 | 0.0018 | 0.0020 | 94% |
| V–O | 1.707 | 1 | 0.0017 | 0.0017 | 0.0017 | 0.0018 | 0.0020 | 0.0023 | 92% |
| V–O | 1.715 | 1 | 0.0017 | 0.0017 | 0.0018 | 0.0018 | 0.0021 | 0.0024 | 92% |
| V–O | 1.719 | 1 | 0.0017 | 0.0017 | 0.0018 | 0.0019 | 0.0021 | 0.0024 | 92% |
| V–O | 1.721 | 1 | 0.0018 | 0.0018 | 0.0018 | 0.0019 | 0.0021 | 0.0025 | 92% |
| V–O | 1.725 | 1 | 0.0017 | 0.0017 | 0.0018 | 0.0019 | 0.0021 | 0.0024 | 92% |
| V–O | 1.727 | 1 | 0.0017 | 0.0017 | 0.0018 | 0.0019 | 0.0021 | 0.0025 | 92% |
| V–O | 1.730 | 1 | 0.0018 | 0.0018 | 0.0018 | 0.0019 | 0.0022 | 0.0026 | 94% |
| V–O | 1.739 | 1 | 0.0018 | 0.0018 | 0.0018 | 0.0019 | 0.0022 | 0.0026 | 93% |
| As–O | 1.692 | 1 | 0.0016 | 0.0016 | 0.0016 | 0.0017 | 0.0019 | 0.0022 | 93% |
| As–O | 1.692 | 1 | 0.0016 | 0.0016 | 0.0016 | 0.0017 | 0.0019 | 0.0021 | 94% |
| As–O | 1.694 | 1 | 0.0016 | 0.0016 | 0.0016 | 0.0017 | 0.0019 | 0.0022 | 93% |
| As–O | 1.701 | 1 | 0.0016 | 0.0016 | 0.0016 | 0.0017 | 0.0019 | 0.0022 | 95% |
| Nb–O | 1.835 | 1 | 0.0016 | 0.0016 | 0.0016 | 0.0017 | 0.0020 | 0.0023 | 93% |
| Nb–O | 1.839 | 1 | 0.0016 | 0.0016 | 0.0017 | 0.0018 | 0.0020 | 0.0023 | 92% |
| Nb–O | 1.845 | 1 | 0.0016 | 0.0017 | 0.0017 | 0.0018 | 0.0020 | 0.0024 | 93% |
| Nb–O | 1.849 | 1 | 0.0017 | 0.0017 | 0.0017 | 0.0018 | 0.0021 | 0.0024 | 91% |
| Nb–O | 1.850 | 1 | 0.0016 | 0.0016 | 0.0017 | 0.0018 | 0.0020 | 0.0024 | 92% |
| Nb–O | 1.856 | 1 | 0.0017 | 0.0017 | 0.0017 | 0.0018 | 0.0021 | 0.0024 | 92% |
| Nb–O | 1.857 | 1 | 0.0016 | 0.0017 | 0.0017 | 0.0018 | 0.0021 | 0.0024 | 92% |
| Nb–O | 1.863 | 1 | 0.0017 | 0.0017 | 0.0017 | 0.0018 | 0.0021 | 0.0025 | 91% |
| Cs–O | 2.856 | 1 | 0.0039 | 0.0059 | 0.0098 | 0.0138 | 0.0201 | 0.0265 | 50% |
| Cs–O | 2.867 | 1 | 0.0041 | 0.0069 | 0.0118 | 0.0169 | 0.0247 | 0.0326 | 56% |
| Cs–O | 2.867 | 1 | 0.0051 | 0.0066 | 0.0101 | 0.0142 | 0.0206 | 0.0271 | 67% |
| Cs–O | 2.871 | 1 | 0.0053 | 0.0069 | 0.0108 | 0.0152 | 0.0220 | 0.0290 | 67% |
| Cs–O | 2.879 | 1 | 0.0050 | 0.0074 | 0.0121 | 0.0172 | 0.0251 | 0.0332 | 62% |
| Cs–O | 2.881 | 1 | 0.0049 | 0.0069 | 0.0111 | 0.0157 | 0.0228 | 0.0300 | 67% |
| Cs–O | 2.887 | 1 | 0.0045 | 0.0064 | 0.0104 | 0.0147 | 0.0215 | 0.0283 | 61% |
| Cs–O | 2.888 | 1 | 0.0056 | 0.0069 | 0.0105 | 0.0147 | 0.0213 | 0.0280 | 63% |
| Cs–O | 2.890 | 1 | 0.0043 | 0.0071 | 0.0121 | 0.0174 | 0.0255 | 0.0337 | 54% |
| Cs–O | 2.902 | 1 | 0.0054 | 0.0069 | 0.0107 | 0.0150 | 0.0217 | 0.0286 | 66% |
| Cs–O | 2.910 | 1 | 0.0058 | 0.0075 | 0.0118 | 0.0166 | 0.0242 | 0.0319 | 66% |
| Cs–O | 2.911 | 1 | 0.0041 | 0.0067 | 0.0114 | 0.0162 | 0.0237 | 0.0312 | 43% |
| Cs–O | 2.921 | 1 | 0.0059 | 0.0076 | 0.0119 | 0.0167 | 0.0244 | 0.0321 | 58% |
| Cs–O | 2.952 | 1 | 0.0059 | 0.0077 | 0.0120 | 0.0169 | 0.0247 | 0.0325 | 56% |
| Cs–O | 2.954 | 1 | 0.0057 | 0.0074 | 0.0116 | 0.0164 | 0.0238 | 0.0314 | 55% |
| Cs–O | 2.958 | 1 | 0.0046 | 0.0088 | 0.0155 | 0.0225 | 0.0330 | 0.0437 | 35% |
| Cs–O | 2.961 | 1 | 0.0065 | 0.0091 | 0.0148 | 0.0212 | 0.0310 | 0.0409 | 54% |
| Cs–O | 2.964 | 1 | 0.0058 | 0.0091 | 0.0153 | 0.0221 | 0.0324 | 0.0428 | 56% |
| Cs–O | 2.971 | 1 | 0.0060 | 0.0080 | 0.0127 | 0.0179 | 0.0261 | 0.0344 | 54% |
| Cs–O | 2.975 | 1 | 0.0059 | 0.0079 | 0.0124 | 0.0175 | 0.0255 | 0.0336 | 49% |
| Cs–O | 2.978 | 1 | 0.0057 | 0.0079 | 0.0126 | 0.0179 | 0.0261 | 0.0345 | 49% |
| Cs–O | 2.978 | 1 | 0.0065 | 0.0088 | 0.0141 | 0.0201 | 0.0293 | 0.0388 | 57% |
| Cs–O | 2.985 | 1 | 0.0065 | 0.0091 | 0.0149 | 0.0212 | 0.0311 | 0.0411 | 61% |
| Cs–O | 3.001 | 1 | 0.0051 | 0.0108 | 0.0194 | 0.0284 | 0.0419 | 0.0556 | 30% |
| Cs–O | 3.009 | 1 | 0.0061 | 0.0082 | 0.0131 | 0.0186 | 0.0271 | 0.0358 | 51% |
| Cs–O | 3.014 | 1 | 0.0059 | 0.0081 | 0.0130 | 0.0184 | 0.0269 | 0.0355 | 50% |
| Cs–O | 3.024 | 1 | 0.0059 | 0.0083 | 0.0135 | 0.0191 | 0.0280 | 0.0370 | 47% |
| Cs–O | 3.025 | 1 | 0.0048 | 0.0090 | 0.0158 | 0.0229 | 0.0337 | 0.0446 | 30% |
| Cs–O | 3.028 | 1 | 0.0068 | 0.0103 | 0.0173 | 0.0249 | 0.0365 | 0.0484 | 54% |
| Cs–O | 3.045 | 1 | 0.0071 | 0.0102 | 0.0169 | 0.0243 | 0.0356 | 0.0471 | 42% |
| Cs–O | 3.045 | 1 | 0.0075 | 0.0112 | 0.0188 | 0.0271 | 0.0399 | 0.0529 | 46% |
| Cs–O | 3.047 | 1 | 0.0065 | 0.0093 | 0.0152 | 0.0218 | 0.0319 | 0.0422 | 45% |
| Cs–O | 3.049 | 1 | 0.0066 | 0.0093 | 0.0151 | 0.0216 | 0.0317 | 0.0419 | 44% |
| Cs–O | 3.051 | 1 | 0.0051 | 0.0096 | 0.0169 | 0.0245 | 0.0361 | 0.0478 | 32% |
| Cs–O | 3.059 | 1 | 0.0062 | 0.0087 | 0.0140 | 0.0200 | 0.0292 | 0.0386 | 48% |
| Cs–O | 3.060 | 1 | 0.0067 | 0.0098 | 0.0163 | 0.0233 | 0.0343 | 0.0453 | 45% |
| Cs–O | 3.062 | 1 | 0.0074 | 0.0107 | 0.0178 | 0.0257 | 0.0377 | 0.0500 | 45% |
| Cs–O | 3.072 | 1 | 0.0061 | 0.0110 | 0.0195 | 0.0283 | 0.0417 | 0.0553 | 37% |
| Cs–O | 3.089 | 1 | 0.0073 | 0.0115 | 0.0197 | 0.0284 | 0.0419 | 0.0555 | 53% |
| Cs–O | 3.094 | 1 | 0.0076 | 0.0115 | 0.0195 | 0.0282 | 0.0416 | 0.0551 | 36% |
| Cs–O | 3.096 | 1 | 0.0072 | 0.0107 | 0.0178 | 0.0256 | 0.0377 | 0.0499 | 41% |
| Cs–O | 3.105 | 1 | 0.0062 | 0.0091 | 0.0150 | 0.0215 | 0.0315 | 0.0417 | 42% |
| Cs–O | 3.123 | 1 | 0.0078 | 0.0148 | 0.0264 | 0.0386 | 0.0572 | 0.0759 | 37% |
| Cs–O | 3.126 | 1 | 0.0082 | 0.0139 | 0.0243 | 0.0354 | 0.0523 | 0.0694 | 40% |
| Cs–O | 3.131 | 1 | 0.0079 | 0.0163 | 0.0296 | 0.0435 | 0.0645 | 0.0857 | 30% |
| Cs–O | 3.140 | 1 | 0.0077 | 0.0121 | 0.0206 | 0.0297 | 0.0438 | 0.0581 | 42% |
| Cs–O | 3.150 | 1 | 0.0077 | 0.0125 | 0.0217 | 0.0315 | 0.0466 | 0.0617 | 37% |
| Cs–O | 3.155 | 1 | 0.0081 | 0.0135 | 0.0235 | 0.0341 | 0.0504 | 0.0668 | 39% |
| Cs–O | 3.170 | 1 | 0.0054 | 0.0111 | 0.0199 | 0.0291 | 0.0429 | 0.0569 | 16% |
| Cs–O | 3.172 | 1 | 0.0068 | 0.0105 | 0.0176 | 0.0253 | 0.0372 | 0.0492 | 35% |
| Cs–O | 3.173 | 1 | 0.0075 | 0.0124 | 0.0213 | 0.0309 | 0.0456 | 0.0604 | 25% |
| Cs–O | 3.176 | 1 | 0.0066 | 0.0100 | 0.0168 | 0.0241 | 0.0354 | 0.0469 | 36% |
| Cs–O | 3.177 | 1 | 0.0084 | 0.0140 | 0.0245 | 0.0356 | 0.0526 | 0.0698 | 21% |
| Cs–O | 3.179 | 1 | 0.0056 | 0.0121 | 0.0220 | 0.0321 | 0.0476 | 0.0631 | 14% |
| Cs–O | 3.180 | 1 | 0.0077 | 0.0125 | 0.0215 | 0.0312 | 0.0460 | 0.0610 | 35% |
| Cs–O | 3.187 | 1 | 0.0089 | 0.0153 | 0.0270 | 0.0393 | 0.0582 | 0.0773 | 36% |
| Cs–O | 3.193 | 1 | 0.0078 | 0.0137 | 0.0241 | 0.0350 | 0.0518 | 0.0687 | 32% |
| Cs–O | 3.193 | 1 | 0.0075 | 0.0123 | 0.0214 | 0.0310 | 0.0457 | 0.0606 | 32% |
| Cs–O | 3.209 | 1 | 0.0088 | 0.0152 | 0.0269 | 0.0393 | 0.0581 | 0.0771 | 24% |
| Cs–O | 3.213 | 1 | 0.0084 | 0.0140 | 0.0243 | 0.0354 | 0.0523 | 0.0694 | 23% |
| Cs–O | 3.217 | 1 | 0.0088 | 0.0164 | 0.0294 | 0.0431 | 0.0639 | 0.0848 | 37% |
| Cs–O | 3.231 | 1 | 0.0087 | 0.0210 | 0.0392 | 0.0579 | 0.0861 | 0.1145 | 15% |
| Cs–O | 3.235 | 1 | 0.0092 | 0.0201 | 0.0371 | 0.0546 | 0.0812 | 0.1079 | 18% |
| Cs–O | 3.237 | 1 | 0.0092 | 0.0172 | 0.0310 | 0.0454 | 0.0673 | 0.0894 | 34% |
| Cs–O | 3.257 | 1 | 0.0078 | 0.0133 | 0.0231 | 0.0336 | 0.0496 | 0.0658 | 25% |
| Cs–O | 3.275 | 1 | 0.0083 | 0.0150 | 0.0265 | 0.0387 | 0.0572 | 0.0759 | 22% |
| Cs–O | 3.279 | 1 | 0.0082 | 0.0152 | 0.0270 | 0.0394 | 0.0584 | 0.0775 | 20% |
| Cs–O | 3.280 | 1 | 0.0086 | 0.0160 | 0.0285 | 0.0417 | 0.0617 | 0.0820 | 23% |
| Cs–O | 3.281 | 1 | 0.0090 | 0.0169 | 0.0302 | 0.0443 | 0.0656 | 0.0871 | 20% |
| Cs–O | 3.283 | 1 | 0.0098 | 0.0182 | 0.0327 | 0.0480 | 0.0712 | 0.0946 | 14% |
| Cs–O | 3.286 | 1 | 0.0103 | 0.0206 | 0.0377 | 0.0554 | 0.0823 | 0.1094 | 20% |
| Cs–O | 3.295 | 1 | 0.0094 | 0.0178 | 0.0320 | 0.0469 | 0.0695 | 0.0923 | 12% |
| Cs–O | 3.300 | 1 | 0.0094 | 0.0173 | 0.0309 | 0.0453 | 0.0672 | 0.0892 | 15% |
| Cs–O | 3.303 | 1 | 0.0098 | 0.0183 | 0.0331 | 0.0485 | 0.0720 | 0.0956 | 9% |
| Cs–O | 3.305 | 1 | 0.0095 | 0.0173 | 0.0310 | 0.0454 | 0.0673 | 0.0894 | 21% |
| Cs–O | 3.307 | 1 | 0.0091 | 0.0178 | 0.0323 | 0.0474 | 0.0703 | 0.0934 | 21% |
| Cs–O | 3.308 | 1 | 0.0106 | 0.0283 | 0.0538 | 0.0799 | 0.1191 | 0.1585 | 1% |
| Cs–O | 3.310 | 1 | 0.0080 | 0.0141 | 0.0248 | 0.0360 | 0.0533 | 0.0707 | 17% |
| Cs–O | 3.317 | 1 | 0.0102 | 0.0196 | 0.0355 | 0.0521 | 0.0774 | 0.1029 | 9% |
| Cs–O | 3.321 | 1 | 0.0103 | 0.0208 | 0.0379 | 0.0557 | 0.0828 | 0.1100 | 9% |
| Cs–O | 3.332 | 1 | 0.0093 | 0.0173 | 0.0310 | 0.0454 | 0.0674 | 0.0895 | 20% |
| Cs–O | 3.335 | 1 | 0.0109 | 0.0233 | 0.0431 | 0.0635 | 0.0945 | 0.1257 | 18% |
| Cs–O | 3.358 | 1 | 0.0103 | 0.0207 | 0.0377 | 0.0554 | 0.0823 | 0.1094 | −1% |
| Cs–O | 3.379 | 1 | 0.0107 | 0.0221 | 0.0405 | 0.0597 | 0.0888 | 0.1180 | 5% |
| Cs–O | 3.389 | 1 | 0.0092 | 0.0177 | 0.0320 | 0.0469 | 0.0695 | 0.0924 | 16% |
| Cs–O | 3.394 | 1 | 0.0098 | 0.0187 | 0.0338 | 0.0495 | 0.0735 | 0.0977 | 14% |
| Cs–O | 3.402 | 1 | 0.0100 | 0.0197 | 0.0357 | 0.0524 | 0.0778 | 0.1034 | 4% |
| Cs–O | 3.404 | 1 | 0.0128 | 0.0384 | 0.0739 | 0.1099 | 0.1642 | 0.2186 | −11% |
| Cs–O | 3.411 | 1 | 0.0110 | 0.0294 | 0.0560 | 0.0831 | 0.1240 | 0.1650 | 6% |
| Cs–O | 3.417 | 1 | 0.0097 | 0.0182 | 0.0328 | 0.0481 | 0.0714 | 0.0948 | 12% |
| Cs–O | 3.422 | 1 | 0.0099 | 0.0190 | 0.0345 | 0.0506 | 0.0752 | 0.0999 | 7% |
| Cs–O | 3.436 | 1 | 0.0098 | 0.0202 | 0.0368 | 0.0541 | 0.0804 | 0.1069 | 6% |
| Cs–O | 3.444 | 1 | 0.0122 | 0.0281 | 0.0524 | 0.0775 | 0.1155 | 0.1536 | −10% |
| Cs–O | 3.451 | 1 | 0.0098 | 0.0189 | 0.0343 | 0.0503 | 0.0747 | 0.0993 | 11% |
| Cs–O | 3.471 | 1 | 0.0108 | 0.0218 | 0.0398 | 0.0586 | 0.0871 | 0.1158 | 12% |
| Cs–O | 3.484 | 1 | 0.0119 | 0.0262 | 0.0487 | 0.0720 | 0.1072 | 0.1426 | −2% |
| Cs–O | 3.504 | 1 | 0.0098 | 0.0223 | 0.0416 | 0.0613 | 0.0912 | 0.1213 | 0% |
| Cs–O | 3.517 | 1 | 0.0099 | 0.0195 | 0.0353 | 0.0518 | 0.0770 | 0.1022 | 3% |
| Cs–O | 3.530 | 1 | 0.0128 | 0.0314 | 0.0592 | 0.0877 | 0.1308 | 0.1740 | 3% |
| Cs–O | 3.532 | 1 | 0.0108 | 0.0232 | 0.0427 | 0.0629 | 0.0936 | 0.1244 | 1% |
| Cs–O | 3.536 | 1 | 0.0099 | 0.0202 | 0.0368 | 0.0541 | 0.0804 | 0.1069 | −3% |
| Cs–O | 3.547 | 1 | 0.0113 | 0.0254 | 0.0471 | 0.0695 | 0.1036 | 0.1377 | −13% |
| Cs–O | 3.547 | 1 | 0.0119 | 0.0285 | 0.0535 | 0.0792 | 0.1180 | 0.1569 | 4% |
| Cs–O | 3.571 | 1 | 0.0103 | 0.0223 | 0.0412 | 0.0607 | 0.0902 | 0.1199 | 5% |
| Cs–O | 3.577 | 1 | 0.0100 | 0.0214 | 0.0393 | 0.0579 | 0.0860 | 0.1144 | 6% |
| Cs–O | 3.579 | 1 | 0.0134 | 0.0413 | 0.0800 | 0.1191 | 0.1779 | 0.2369 | −25% |
| Cs–O | 3.591 | 1 | 0.0121 | 0.0294 | 0.0554 | 0.0821 | 0.1224 | 0.1628 | −2% |
| Cs–O | 3.591 | 1 | 0.0107 | 0.0227 | 0.0417 | 0.0614 | 0.0914 | 0.1215 | −1% |
| Cs–O | 3.643 | 1 | 0.0127 | 0.0313 | 0.0591 | 0.0876 | 0.1306 | 0.1738 | −1% |
| Cs–O | 3.657 | 1 | 0.0106 | 0.0250 | 0.0466 | 0.0688 | 0.1025 | 0.1363 | −1% |
| Cs–O | 3.677 | 1 | 0.0110 | 0.0257 | 0.0481 | 0.0711 | 0.1060 | 0.1409 | 11% |
| Cs–O | 3.727 | 1 | 0.0131 | 0.0332 | 0.0627 | 0.0929 | 0.1385 | 0.1843 | −23% |
| Cs–O | 3.728 | 1 | 0.0120 | 0.0303 | 0.0571 | 0.0845 | 0.1259 | 0.1676 | −16% |
| Cs–O | 3.758 | 1 | 0.0095 | 0.0207 | 0.0379 | 0.0558 | 0.0829 | 0.1102 | 2% |
| Cs–O | 3.759 | 1 | 0.0122 | 0.0307 | 0.0581 | 0.0860 | 0.1283 | 0.1707 | −7% |
| Cs–O | 3.822 | 1 | 0.0111 | 0.0263 | 0.0493 | 0.0728 | 0.1085 | 0.1443 | 9% |
| Cs–O | 3.829 | 1 | 0.0116 | 0.0288 | 0.0543 | 0.0805 | 0.1200 | 0.1596 | 8% |
| Cs–Na | 3.291 | 1 | 0.0052 | 0.0081 | 0.0136 | 0.0195 | 0.0287 | 0.0380 | 55% |
| Cs–Na | 3.293 | 1 | 0.0054 | 0.0084 | 0.0142 | 0.0205 | 0.0301 | 0.0399 | 49% |
| Cs–Na | 3.297 | 1 | 0.0051 | 0.0076 | 0.0127 | 0.0182 | 0.0268 | 0.0355 | 50% |
| Cs–Na | 3.375 | 1 | 0.0053 | 0.0085 | 0.0144 | 0.0208 | 0.0306 | 0.0405 | 51% |
| Cs–Na | 3.384 | 1 | 0.0059 | 0.0103 | 0.0180 | 0.0262 | 0.0387 | 0.0513 | 48% |
| Cs–Na | 3.424 | 1 | 0.0060 | 0.0096 | 0.0165 | 0.0239 | 0.0353 | 0.0468 | 52% |
| Cs–Na | 3.427 | 1 | 0.0059 | 0.0096 | 0.0165 | 0.0240 | 0.0354 | 0.0469 | 47% |
| Cs–Na | 3.450 | 1 | 0.0059 | 0.0110 | 0.0195 | 0.0284 | 0.0420 | 0.0557 | 38% |
| Cs–Na | 3.490 | 1 | 0.0060 | 0.0118 | 0.0210 | 0.0306 | 0.0454 | 0.0603 | 31% |
| Cs–Na | 3.609 | 1 | 0.0063 | 0.0118 | 0.0209 | 0.0305 | 0.0452 | 0.0600 | 37% |
| Cs–Na | 3.628 | 1 | 0.0079 | 0.0146 | 0.0263 | 0.0386 | 0.0573 | 0.0761 | 41% |
| Cs–P | 3.506 | 1 | 0.0035 | 0.0063 | 0.0112 | 0.0163 | 0.0241 | 0.0319 | 45% |
| Cs–P | 3.630 | 1 | 0.0032 | 0.0053 | 0.0092 | 0.0133 | 0.0195 | 0.0258 | 63% |
| Cs–P | 3.657 | 1 | 0.0045 | 0.0100 | 0.0184 | 0.0271 | 0.0403 | 0.0536 | 32% |
| Cs–P | 3.749 | 1 | 0.0037 | 0.0069 | 0.0123 | 0.0179 | 0.0265 | 0.0351 | 50% |
| Cs–P | 3.841 | 1 | 0.0042 | 0.0086 | 0.0156 | 0.0230 | 0.0341 | 0.0452 | 40% |

Where a shell is narrow, a measurement sees its thermal σ² and the static variance of its lengths added together. By kind, and split at any gap of over 0.2 Å, these are:

| Pair | Contacts in the primitive cell | Mean length (Å) | Static variance (Å²) | Thermal σ² at 20 K (Å²) | At 300 K | Range of lengths (Å) | Range of σ² at 300 K |
| --- | --- | --- | --- | --- | --- | --- | --- |
| Na–O | 13 | 2.338 | 0.0173 | 0.0067 | 0.0188 | 2.216 to 2.691 | 0.0092 to 0.0632 |
| P–O | 4 | 1.549 | 0.0000 | 0.0016 | 0.0017 | 1.547 to 1.551 | 0.0016 to 0.0017 |
| V–O | 8 | 1.723 | 0.0001 | 0.0017 | 0.0019 | 1.707 to 1.739 | 0.0018 to 0.0019 |
| As–O | 4 | 1.695 | 0.0000 | 0.0016 | 0.0017 | 1.692 to 1.701 | 0.0017 to 0.0017 |
| Nb–O | 8 | 1.849 | 0.0001 | 0.0016 | 0.0018 | 1.835 to 1.863 | 0.0017 to 0.0018 |
| Cs–O | 117 | 3.236 | 0.0607 | 0.0083 | 0.0422 | 2.856 to 3.829 | 0.0138 to 0.1191 |
| Cs–Na | 11 | 3.424 | 0.0124 | 0.0059 | 0.0256 | 3.291 to 3.628 | 0.0182 to 0.0386 |
| Cs–P | 5 | 3.677 | 0.0128 | 0.0038 | 0.0195 | 3.506 to 3.841 | 0.0133 to 0.0271 |

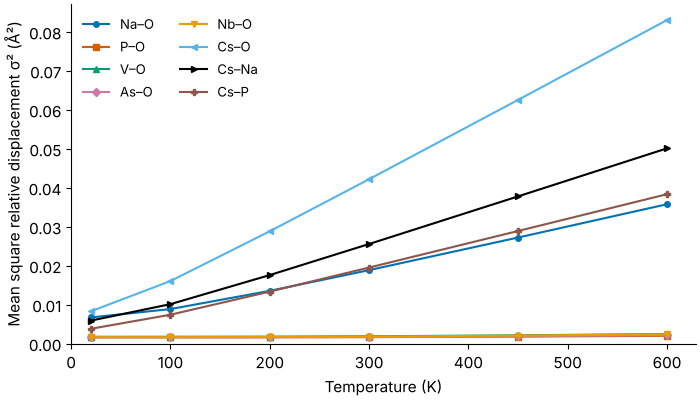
The mean σ² of each kind of near contact in S236. A stiff bond has a small value that rises slowly.

#### Pair distribution

Every pair within 13.5 Å adds a Gaussian of variance σ² at its distance. With ρᵢⱼ(r) the pairs of two elements per Å and per atom, each counted from both of its atoms, ρ the atoms per Å³ and w an element's weight, G(r) = Σ wᵢ·wⱼ·ρᵢⱼ(r)/(⟨w⟩²·r) − 4πr·ρ. Here ρ = 1/21.095. For X-rays w is taken as the atomic number, and for neutrons it is the natural element's scattering length in pymatgen's table. That length is negative for V, whose pairs with the other elements give negative peaks. At 300 K, in 1/Å²:

| r (Å) | X-rays | neutrons |
| --- | --- | --- |
| 1.20 | −0.71 | −0.71 |
| 1.30 | −0.77 | −0.77 |
| 1.40 | −0.83 | −0.83 |
| 1.50 | −0.80 | −0.35 |
| 1.60 | −0.83 | −0.37 |
| 1.70 | −0.19 | 0.14 |
| 1.80 | −0.50 | 0.23 |
| 1.90 | −0.72 | 0.03 |
| 2.00 | −1.18 | −1.16 |
| 2.10 | −1.22 | −1.08 |
| 2.20 | −1.23 | −0.87 |
| 2.30 | −1.28 | −0.88 |
| 2.40 | −1.37 | −1.04 |
| 2.50 | −1.40 | −0.69 |
| 2.60 | −1.43 | −0.90 |
| 2.70 | −1.27 | −0.31 |
| 2.80 | −0.83 | 1.09 |
| 2.90 | −0.44 | 1.29 |
| 3.00 | −0.26 | 1.53 |
| 3.10 | −0.33 | 1.10 |
| 3.20 | −0.49 | 0.44 |
| 3.30 | −0.60 | 0.16 |
| 3.40 | −0.57 | 0.00 |
| 3.50 | −0.07 | −0.08 |
| 3.60 | 1.17 | 0.01 |
| 3.70 | 2.81 | 0.24 |
| 3.80 | 3.90 | 0.43 |
| 3.90 | 3.78 | 0.36 |
| 4.00 | 2.80 | 0.10 |
| 4.10 | 1.77 | −0.18 |
| 4.20 | 1.09 | −0.41 |
| 4.30 | 0.69 | −0.58 |
| 4.40 | 0.39 | −0.66 |
| 4.50 | 0.13 | −0.62 |
| 4.60 | −0.04 | −0.44 |
| 4.70 | −0.20 | −0.16 |
| 4.80 | −0.52 | 0.10 |
| 4.90 | −0.95 | 0.22 |
| 5.00 | −1.33 | 0.15 |
| 5.10 | −1.60 | −0.01 |
| 5.20 | −1.75 | −0.17 |
| 5.30 | −1.79 | −0.29 |
| 5.40 | −1.75 | −0.34 |
| 5.50 | −1.64 | −0.30 |
| 5.60 | −1.48 | −0.24 |
| 5.70 | −1.25 | −0.21 |
| 5.80 | −0.94 | −0.20 |
| 5.90 | −0.54 | −0.15 |
| 6.00 | −0.07 | 0.01 |
| 6.10 | 0.33 | 0.28 |
| 6.20 | 0.54 | 0.56 |
| 6.30 | 0.58 | 0.77 |
| 6.40 | 0.50 | 0.81 |
| 6.50 | 0.35 | 0.63 |
| 6.60 | 0.23 | 0.33 |
| 6.70 | 0.23 | 0.10 |
| 6.80 | 0.41 | 0.04 |
| 6.90 | 0.79 | 0.11 |
| 7.00 | 1.28 | 0.25 |
| 7.10 | 1.67 | 0.36 |
| 7.20 | 1.79 | 0.37 |
| 7.30 | 1.73 | 0.30 |
| 7.40 | 1.72 | 0.25 |
| 7.50 | 1.83 | 0.25 |
| 7.60 | 1.87 | 0.25 |
| 7.70 | 1.53 | 0.13 |
| 7.80 | 0.70 | −0.14 |
| 7.90 | −0.42 | −0.44 |
| 8.00 | −1.45 | −0.66 |

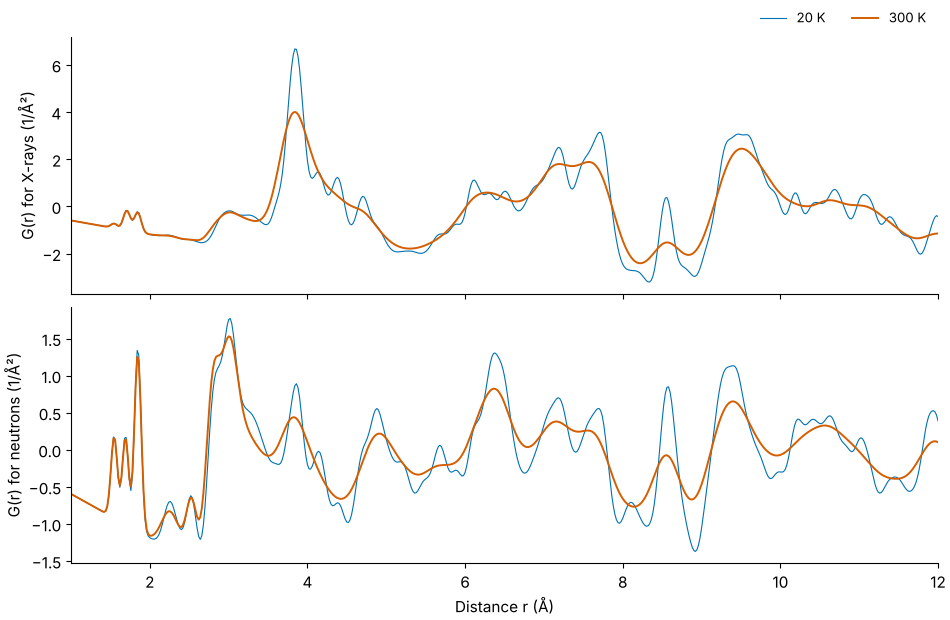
The reduced pair distribution function of S236 at 20 and 300 K, weighted for X-rays and for neutrons. The peaks' widths come from harmonic vibration alone, with no instrument's blur.

#### Kinetic energies and isotopes

An atom's kinetic energy K is half of its share of every mode's energy, and its mean force constant is its mass times its mean square angular frequency. K exceeds the classical 3kT/2 by an amount that, when hot, goes as the force constant over the mass, so among one element's sites the stiffest draws the heavy isotopes most. Modes too soft to count elsewhere are given their classical energy here. For a nominal isotope one unit heavier than the element's mean mass m, whether or not it has one, ln β = (K/kT − 3/2)/(m + 1), to first order in the mass. For the first site below at 300 K that is (57.255/25.852 − 1.5)/(16.00 + 1) = 42.05×10⁻³. Between two phases at equilibrium the difference of their 1000 ln β is the vibrational part of the fractionation, per thousand. In the heaviest elements the nucleus's size matters more.

| Element | Atoms | Nearest neighbour (Å) | K at 20 K (meV) | K at 300 K | K at 600 K | Force constant (N/m) | 1000 ln β at 300 K | At 600 K |
| --- | --- | --- | --- | --- | --- | --- | --- | --- |
| O | 1 | 1.547 | 41.569 | 57.255 | 88.299 | 291 | 42.05 | 12.22 |
| O | 1 | 1.857 | 34.027 | 51.902 | 84.921 | 196 | 29.86 | 8.38 |
| O | 1 | 1.725 | 34.303 | 52.259 | 85.170 | 203 | 30.68 | 8.66 |
| O | 1 | 1.715 | 35.998 | 52.615 | 85.327 | 207 | 31.49 | 8.84 |
| O | 1 | 1.727 | 34.755 | 52.341 | 85.197 | 204 | 30.86 | 8.69 |
| O | 1 | 1.551 | 42.493 | 57.593 | 88.464 | 295 | 42.81 | 12.41 |
| O | 1 | 1.730 | 33.085 | 51.351 | 84.599 | 187 | 28.61 | 8.01 |
| O | 1 | 1.550 | 40.753 | 57.131 | 88.249 | 290 | 41.76 | 12.17 |
| O | 1 | 1.707 | 35.627 | 52.693 | 85.414 | 210 | 31.66 | 8.94 |
| O | 1 | 1.719 | 35.599 | 52.410 | 85.204 | 203 | 31.02 | 8.70 |
| O | 1 | 1.849 | 34.349 | 51.741 | 84.798 | 192 | 29.50 | 8.24 |
| O | 1 | 1.692 | 37.748 | 53.840 | 86.028 | 225 | 34.28 | 9.64 |
| O | 1 | 1.694 | 37.399 | 53.651 | 85.916 | 222 | 33.85 | 9.51 |
| O | 1 | 1.721 | 36.163 | 52.516 | 85.241 | 204 | 31.26 | 8.74 |
| O | 1 | 1.701 | 36.143 | 53.394 | 85.791 | 219 | 33.26 | 9.37 |
| O | 1 | 1.739 | 33.045 | 51.261 | 84.538 | 185 | 28.40 | 7.94 |
| O | 1 | 1.839 | 34.037 | 51.917 | 84.941 | 196 | 29.90 | 8.40 |
| O | 1 | 1.692 | 36.311 | 53.898 | 86.148 | 230 | 34.41 | 9.78 |
| O | 1 | 1.549 | 40.682 | 57.119 | 88.225 | 289 | 41.74 | 12.14 |
| O | 1 | 1.845 | 34.884 | 52.032 | 84.963 | 197 | 30.16 | 8.43 |
| O | 1 | 1.835 | 35.973 | 52.649 | 85.337 | 207 | 31.56 | 8.85 |
| O | 1 | 1.863 | 32.862 | 51.323 | 84.577 | 186 | 28.55 | 7.99 |
| O | 1 | 1.856 | 35.370 | 52.183 | 85.035 | 198 | 30.50 | 8.51 |
| O | 1 | 1.850 | 34.217 | 52.080 | 85.030 | 199 | 30.27 | 8.50 |
| Na | 1 | 2.240 | 20.033 | 42.401 | 79.402 | 68 | 5.84 | 1.49 |
| Na | 1 | 2.216 | 20.795 | 42.766 | 79.594 | 75 | 6.43 | 1.64 |
| Na | 1 | 2.310 | 15.896 | 41.171 | 78.771 | 45 | 3.86 | 0.98 |
| P | 1 | 1.547 | 58.215 | 69.660 | 96.084 | 987 | 37.36 | 11.21 |
| V | 1 | 1.715 | 38.125 | 55.127 | 86.860 | 792 | 12.18 | 3.46 |
| V | 1 | 1.707 | 38.236 | 55.121 | 86.857 | 792 | 12.17 | 3.46 |
| As | 1 | 1.692 | 29.984 | 50.283 | 84.028 | 807 | 5.86 | 1.65 |
| Nb | 1 | 1.839 | 25.557 | 47.742 | 82.547 | 768 | 3.69 | 1.03 |
| Nb | 1 | 1.835 | 25.589 | 47.779 | 82.572 | 772 | 3.71 | 1.03 |
| Cs | 1 | 2.985 | 6.530 | 39.185 | 77.761 | 43 | 0.12 | 0.03 |
| Cs | 1 | 2.867 | 6.636 | 39.203 | 77.770 | 45 | 0.12 | 0.03 |
| Cs | 1 | 3.051 | 5.942 | 39.105 | 77.720 | 35 | 0.09 | 0.02 |
| Cs | 1 | 2.881 | 6.284 | 39.171 | 77.754 | 42 | 0.11 | 0.03 |
| Cs | 1 | 3.193 | 5.044 | 38.998 | 77.667 | 23 | 0.06 | 0.02 |
| Cs | 1 | 2.902 | 7.083 | 39.275 | 77.806 | 53 | 0.14 | 0.04 |
| Cs | 1 | 2.952 | 7.091 | 39.263 | 77.800 | 52 | 0.14 | 0.04 |
| Cs | 1 | 2.911 | 6.024 | 39.119 | 77.727 | 36 | 0.10 | 0.02 |
| Cs | 1 | 2.879 | 6.067 | 39.129 | 77.732 | 37 | 0.10 | 0.03 |
| Cs | 1 | 2.954 | 6.762 | 39.216 | 77.776 | 47 | 0.13 | 0.03 |
| Cs | 1 | 2.910 | 6.784 | 39.228 | 77.782 | 48 | 0.13 | 0.03 |
| Cs | 1 | 2.887 | 7.873 | 39.395 | 77.866 | 66 | 0.18 | 0.04 |
| Cs | 1 | 2.871 | 6.114 | 39.136 | 77.736 | 38 | 0.10 | 0.03 |
| Cs | 1 | 2.867 | 6.076 | 39.134 | 77.735 | 38 | 0.10 | 0.03 |
| Cs | 1 | 2.856 | 5.654 | 39.079 | 77.708 | 32 | 0.09 | 0.02 |

### Limits

As a test, six supercells were drawn from the harmonic phonons' own distribution of displacements, with zero-point motion. This is the rms force that the harmonic constants miss in them, as a share of the whole, at the first of 100, 300 and 600 K where it passes 40%. The test's supercell is smaller than the phonons', and has harmonic constants of its own. A large share need not shift an element's mean frequency much.

| T (K) | All atoms of S236 | O | Na | P | V | As | Nb | Cs |
| --- | --- | --- | --- | --- | --- | --- | --- | --- |
| 300 | 42% | 50% | 50% | 27% | 21% | 28% | 27% | 46% |

The motion is harmonic, so the peaks are symmetric. These values have no error bar of their own. With the force constants interpolated between the supercell's own wave vectors, S236 has imaginary modes down to 0.05i THz, which are left out of any sum that meets them. They may be artefacts of that interpolation. In S236 42% of the rms force at 300 K isn't harmonic, so its values at that temperature and above are rough. No separate long-range electric term is added to the phonons, so the splitting of longitudinal from transverse optical modes is missing at Γ and rough near it. The Cs–O shell has no clear end, as the next distance after 3.829 Å is 4.013 Å. The list of Cs–Na contacts stops at a gap after 3.628 Å. The next, at 3.831 Å, is still a close one, so the count doesn't give the coordination number.

## Carrier masses of Cs15Na3Nb2V2AsPO24 (S236)

The bands are VASP's, in r²SCAN, with a Hubbard U where the polymorph has one.

The values are those of state S236, which stands for the polymorph.

### The bands

The cell, in Å, is the one relaxed in r²SCAN+rVV10, with 48 atoms. Tensors below are in its Cartesian frame, directions in square brackets are the nearest short multiples of its vectors, within 8°, and k-points are fractions of its reciprocal vectors.

```
    8.4907     0.0011     0.0054
   -0.1340     8.5778    -0.0022
   -0.1487    -4.1912    13.9075
```

The density was found in r²SCAN without spin–orbit coupling, in VASP, with plane waves to 500 eV on a 3×3×2 mesh. rVV10, which serves the forces, is left out.

VASP printed these iterations, with the energy, its change and the residuals:

```
       N       E                     dE             d eps       ncg     rms          rms(c)
DAV:   1    -0.773792791043E+03   -0.77379E+03   -0.10893E+01  6735   0.153E+01    0.238E+01
DAV:   2    -0.773677702372E+03    0.11509E+00   -0.23222E+00  8235   0.129E+01    0.896E+00
DAV:   3    -0.774119090181E+03   -0.44139E+00   -0.26866E+00  8235   0.161E+01    0.754E+00
DAV:   4    -0.773359471950E+03    0.75962E+00   -0.71971E-01  8355   0.779E+00    0.169E+00
DAV:   5    -0.773374039870E+03   -0.14568E-01   -0.16356E-01  8370   0.168E+00    0.187E+00
DAV:   6    -0.773370843061E+03    0.31968E-02   -0.13387E-02  8205   0.775E-01    0.803E-01
DAV:   7    -0.773370166455E+03    0.67661E-03   -0.48741E-03  7185   0.604E-01    0.495E-01
DAV:   8    -0.773369208747E+03    0.95771E-03   -0.14242E-03  6705   0.330E-01    0.198E-01
DAV:   9    -0.773369147143E+03    0.61603E-04   -0.27695E-04  5460   0.109E-01    0.837E-02
DAV:  10    -0.773369114248E+03    0.32895E-04   -0.98131E-05  4395   0.538E-02    0.197E-02
DAV:  11    -0.773369102199E+03    0.12048E-04   -0.25083E-05  3750   0.403E-02    0.140E-02
DAV:  12    -0.773369097413E+03    0.47862E-05   -0.19523E-05  3420   0.364E-02
   1 F= -.77336910E+03 E0= -.77336910E+03  d E =-.352812E-14
```

Transport needs the bands' slopes within a few kT of each edge, which a uniform mesh smooths over where a valley is narrow. So the levels were found on a 6×6×4 mesh. No band bends sharply enough near an edge to need a finer spacing there. The mesh has 76 distinct k-points. 26 valence and 10 conduction bands come within 1.2 eV of the edges, and BoltzTraP2 fitted each by a Fourier series that reaches 103 Å in real space. The density, the levels and the fit took 4822 s on 60 CPUs (Intel Xeon).

These are the levels in eV that VASP returned at those k-points, beginning with the nearest to either edge. V1 is the highest valence level and C1 the lowest conduction level.

| k | V3 | V2 | V1 | C1 | C2 | C3 |
| --- | --- | --- | --- | --- | --- | --- |
| (0, 0, 0.5) | 1.9758 | 2.0119 | 2.0428 | 6.2163 | 6.2865 | 6.3692 |
| (0, 0, 0.25) | 1.9769 | 2.0130 | 2.0420 | 6.2185 | 6.2864 | 6.3695 |
| (0, 0, 0) | 1.9777 | 2.0143 | 2.0413 | 6.2207 | 6.2865 | 6.3695 |
| (0.167, 0, 0.5) | 1.9694 | 2.0086 | 2.0410 | 6.2366 | 6.2973 | 6.3794 |
| (0.167, 0, −0.25) | 1.9711 | 2.0093 | 2.0407 | 6.2384 | 6.2976 | 6.3793 |
| (0.167, −0.167, −0.25) | 1.9682 | 2.0057 | 2.0403 | 6.2461 | 6.3062 | 6.3894 |
| (0.167, 0, 0.25) | 1.9712 | 2.0099 | 2.0402 | 6.2394 | 6.2970 | 6.3806 |
| (0.167, 0, 0) | 1.9727 | 2.0107 | 2.0399 | 6.2411 | 6.2973 | 6.3805 |
| (0.167, −0.167, 0.5) | 1.9671 | 2.0062 | 2.0397 | 6.2455 | 6.3057 | 6.3892 |
| (0.167, −0.167, 0) | 1.9689 | 2.0075 | 2.0396 | 6.2490 | 6.3060 | 6.3900 |
| (0, 0.167, 0.25) | 1.9743 | 2.0083 | 2.0393 | 6.2386 | 6.2961 | 6.3772 |
| (0, 0.167, 0.5) | 1.9733 | 2.0084 | 2.0390 | 6.2374 | 6.2958 | 6.3761 |
| (0.167, −0.167, 0.25) | 1.9678 | 2.0079 | 2.0390 | 6.2485 | 6.3055 | 6.3898 |
| (0, 0.167, 0) | 1.9743 | 2.0101 | 2.0382 | 6.2413 | 6.2967 | 6.3781 |
| (0, 0.167, −0.25) | 1.9733 | 2.0101 | 2.0379 | 6.2400 | 6.2963 | 6.3767 |
| (0.333, 0, −0.25) | 1.9588 | 2.0037 | 2.0373 | 6.2890 | 6.3213 | 6.3996 |
| (0.333, 0, 0.5) | 1.9562 | 2.0030 | 2.0370 | 6.2880 | 6.3205 | 6.3992 |
| (0.333, 0, 0) | 1.9616 | 2.0048 | 2.0367 | 6.2920 | 6.3211 | 6.4005 |
| (0.333, 0, 0.25) | 1.9591 | 2.0041 | 2.0364 | 6.2909 | 6.3203 | 6.4002 |
| (0.333, −0.167, 0) | 1.9580 | 2.0024 | 2.0361 | 6.2926 | 6.3291 | 6.4097 |
| (0.333, −0.167, −0.25) | 1.9559 | 2.0011 | 2.0361 | 6.2894 | 6.3296 | 6.4093 |
| (0.333, −0.167, 0.25) | 1.9570 | 2.0025 | 2.0355 | 6.2925 | 6.3284 | 6.4098 |
| (0.333, −0.167, 0.5) | 1.9548 | 2.0011 | 2.0355 | 6.2894 | 6.3289 | 6.4093 |
| (0.5, 0, 0) | 1.9557 | 2.0024 | 2.0351 | 6.3199 | 6.3499 | 6.4035 |
| (0.167, 0.167, 0.5) | 1.9676 | 2.0042 | 2.0350 | 6.2641 | 6.3098 | 6.3838 |
| (0.5, 0, 0.25) | 1.9526 | 2.0015 | 2.0349 | 6.3185 | 6.3490 | 6.4024 |
| (0.167, 0.167, 0.25) | 1.9688 | 2.0044 | 2.0347 | 6.2659 | 6.3098 | 6.3851 |
| (0.5, 0, 0.5) | 1.9494 | 2.0006 | 2.0347 | 6.3172 | 6.3481 | 6.4015 |
| (0.167, 0.167, −0.25) | 1.9687 | 2.0055 | 2.0338 | 6.2665 | 6.3105 | 6.3848 |
| (0.167, 0.167, 0) | 1.9699 | 2.0057 | 2.0336 | 6.2683 | 6.3104 | 6.3863 |
| (0.167, −0.333, 0) | 1.9621 | 1.9999 | 2.0334 | 6.2941 | 6.3270 | 6.4049 |
| (0.167, −0.333, −0.25) | 1.9624 | 1.9990 | 2.0332 | 6.2916 | 6.3267 | 6.4041 |
| (0, 0.333, 0.25) | 1.9677 | 2.0015 | 2.0327 | 6.2931 | 6.3159 | 6.3915 |
| (0.167, −0.333, 0.25) | 1.9614 | 2.0011 | 2.0326 | 6.2944 | 6.3266 | 6.4049 |
| (0.167, −0.333, 0.5) | 1.9617 | 2.0001 | 2.0323 | 6.2920 | 6.3264 | 6.4041 |
| (0, 0.333, 0) | 1.9673 | 2.0023 | 2.0321 | 6.2955 | 6.3165 | 6.3925 |
| (0.5, 0.167, −0.25) | 1.9513 | 1.9989 | 2.0319 | 6.3293 | 6.3556 | 6.4091 |
| (0.5, 0.167, 0) | 1.9526 | 1.9993 | 2.0317 | 6.3298 | 6.3563 | 6.4091 |
| (0, 0.333, 0.5) | 1.9667 | 2.0025 | 2.0316 | 6.2926 | 6.3160 | 6.3913 |
| (0.333, 0.167, 0.5) | 1.9551 | 1.9989 | 2.0316 | 6.3091 | 6.3365 | 6.4039 |
| (0.5, 0.167, 0.5) | 1.9486 | 1.9979 | 2.0315 | 6.3275 | 6.3548 | 6.4078 |
| (0.333, 0.167, −0.25) | 1.9574 | 1.9998 | 2.0313 | 6.3109 | 6.3374 | 6.4048 |
| (0.5, 0.167, 0.25) | 1.9499 | 1.9983 | 2.0313 | 6.3280 | 6.3555 | 6.4079 |
| (0, 0.333, −0.25) | 1.9662 | 2.0033 | 2.0310 | 6.2950 | 6.3169 | 6.3924 |
| (0.333, 0.167, 0.25) | 1.9566 | 1.9992 | 2.0309 | 6.3111 | 6.3363 | 6.4044 |
| (0.333, 0.167, 0) | 1.9590 | 2.0000 | 2.0307 | 6.3128 | 6.3372 | 6.4052 |
| (0.333, −0.333, 0) | 1.9518 | 1.9957 | 2.0297 | 6.3219 | 6.3512 | 6.4244 |
| (0.333, −0.333, 0.25) | 1.9518 | 1.9961 | 2.0295 | 6.3230 | 6.3502 | 6.4246 |
| (0, 0.5, 0) | 1.9637 | 1.9988 | 2.0292 | 6.3239 | 6.3511 | 6.3905 |
| (0.333, −0.333, −0.25) | 1.9516 | 1.9948 | 2.0292 | 6.3192 | 6.3515 | 6.4240 |
| (0.333, −0.333, 0.5) | 1.9516 | 1.9952 | 2.0290 | 6.3203 | 6.3506 | 6.4243 |
| (0, 0.5, 0.25) | 1.9633 | 1.9993 | 2.0285 | 6.3242 | 6.3501 | 6.3890 |
| (0.167, 0.333, 0.25) | 1.9632 | 1.9978 | 2.0281 | 6.3139 | 6.3333 | 6.3991 |
| (0, 0.5, 0.5) | 1.9629 | 1.9998 | 2.0278 | 6.3243 | 6.3492 | 6.3878 |
| (0.167, 0.333, 0.5) | 1.9624 | 1.9984 | 2.0275 | 6.3130 | 6.3339 | 6.3988 |
| (0.167, 0.5, 0) | 1.9594 | 1.9957 | 2.0272 | 6.3351 | 6.3545 | 6.4005 |
| (0.167, 0.5, 0.25) | 1.9590 | 1.9964 | 2.0272 | 6.3352 | 6.3541 | 6.3994 |
| (0.167, 0.333, 0) | 1.9634 | 1.9982 | 2.0270 | 6.3160 | 6.3340 | 6.3997 |
| (0.167, 0.333, −0.25) | 1.9625 | 1.9989 | 2.0264 | 6.3151 | 6.3346 | 6.3995 |
| (0.167, 0.5, 0.5) | 1.9589 | 1.9966 | 2.0262 | 6.3352 | 6.3532 | 6.3984 |
| (0.167, 0.5, −0.25) | 1.9593 | 1.9959 | 2.0262 | 6.3351 | 6.3534 | 6.3995 |
| (0.5, 0.333, 0.5) | 1.9465 | 1.9924 | 2.0255 | 6.3486 | 6.3725 | 6.4197 |
| (0.5, 0.333, −0.25) | 1.9471 | 1.9930 | 2.0255 | 6.3500 | 6.3730 | 6.4205 |
| (0.5, 0.333, 0) | 1.9468 | 1.9933 | 2.0250 | 6.3497 | 6.3734 | 6.4200 |
| (0.5, 0.333, 0.25) | 1.9462 | 1.9928 | 2.0250 | 6.3483 | 6.3729 | 6.4193 |
| (0.333, 0.333, 0.5) | 1.9521 | 1.9935 | 2.0248 | 6.3387 | 6.3634 | 6.4181 |
| (0.333, 0.333, 0.25) | 1.9523 | 1.9935 | 2.0244 | 6.3395 | 6.3632 | 6.4175 |
| (0.333, 0.5, 0.25) | 1.9496 | 1.9919 | 2.0240 | 6.3531 | 6.3711 | 6.4164 |
| (0.333, 0.333, −0.25) | 1.9528 | 1.9936 | 2.0239 | 6.3401 | 6.3641 | 6.4181 |
| (0.333, 0.5, 0.5) | 1.9501 | 1.9915 | 2.0237 | 6.3527 | 6.3708 | 6.4159 |
| (0.333, 0.333, 0) | 1.9531 | 1.9936 | 2.0236 | 6.3409 | 6.3639 | 6.4175 |
| (0.333, 0.5, 0) | 1.9495 | 1.9916 | 2.0234 | 6.3529 | 6.3714 | 6.4166 |
| (0.333, 0.5, −0.25) | 1.9499 | 1.9912 | 2.0230 | 6.3524 | 6.3710 | 6.4161 |
| (0.5, 0.5, 0.5) | 1.9452 | 1.9894 | 2.0226 | 6.3607 | 6.3830 | 6.4254 |
| (0.5, 0.5, 0.25) | 1.9446 | 1.9899 | 2.0221 | 6.3607 | 6.3832 | 6.4253 |
| (0.5, 0.5, 0) | 1.9441 | 1.9904 | 2.0218 | 6.3608 | 6.3836 | 6.4252 |

BoltzTraP2 returned 2.0428 eV for the valence band's top and 6.2163 eV for the conduction band's bottom. Their difference is a gap of 4.174 eV, against 4.160 eV in the run that relaxed the cell, which had rVV10 and other settings. A semilocal gap is too narrow, and a hybrid functional widens it by mixing in exact exchange. In separate runs in our DFT code, the dielectric-dependent hybrid of r²SCAN made this state's gap 3.117 eV wider than r²SCAN did, so for transport the two sides were moved that much further apart. That matters only for carriers that heat excites across it, and leaves the masses as they are.

A series can swing between its points, so 24 further k-points beside the edges were calculated and kept out of the fit:

| k | V1 calculated | V1 fitted | C1 calculated | C1 fitted |
| --- | --- | --- | --- | --- |
| (0.012, −0.005, 0.011) | 2.0413 | 2.0413 | 6.2208 | 6.2208 |
| (0.009, 0.026, −0.028) | 2.0412 | 2.0412 | 6.2214 | 6.2213 |
| (−0.032, 0.016, 0.071) | 2.0414 | 2.0414 | 6.2212 | 6.2210 |
| (−0.059, 0.068, −0.057) | 2.0411 | 2.0411 | 6.2250 | 6.2246 |
| (0.012, −0.005, 0.261) | 2.0420 | 2.0420 | 6.2185 | 6.2185 |
| (0.009, 0.026, 0.222) | 2.0419 | 2.0419 | 6.2195 | 6.2194 |
| (−0.032, 0.016, 0.321) | 2.0424 | 2.0424 | 6.2181 | 6.2180 |
| (−0.059, 0.068, 0.193) | 2.0420 | 2.0419 | 6.2231 | 6.2228 |
| (0.012, −0.005, −0.489) | 2.0428 | 2.0428 | 6.2164 | 6.2164 |
| (0.009, 0.026, 0.472) | 2.0427 | 2.0427 | 6.2170 | 6.2169 |
| (−0.032, 0.016, −0.429) | 2.0426 | 2.0426 | 6.2173 | 6.2172 |
| (−0.059, 0.068, 0.443) | 2.0425 | 2.0425 | 6.2207 | 6.2204 |
| (0.012, 0.162, −0.489) | 2.0390 | 2.0389 | 6.2371 | 6.2371 |
| (0.009, 0.193, 0.472) | 2.0379 | 2.0379 | 6.2448 | 6.2453 |
| (−0.032, 0.183, −0.429) | 2.0386 | 2.0385 | 6.2405 | 6.2407 |
| (−0.059, 0.235, 0.443) | 2.0373 | 2.0373 | 6.2539 | 6.2548 |
| (0.178, −0.005, −0.489) | 2.0409 | 2.0409 | 6.2391 | 6.2393 |
| (0.175, 0.026, 0.472) | 2.0403 | 2.0402 | 6.2410 | 6.2411 |
| (0.135, 0.016, −0.429) | 2.0413 | 2.0413 | 6.2309 | 6.2307 |
| (0.108, 0.068, 0.443) | 2.0405 | 2.0405 | 6.2315 | 6.2311 |
| (0.178, −0.005, −0.239) | 2.0406 | 2.0406 | 6.2411 | 6.2412 |
| (0.175, 0.026, −0.278) | 2.0400 | 2.0400 | 6.2424 | 6.2425 |
| (0.135, 0.016, −0.179) | 2.0406 | 2.0405 | 6.2338 | 6.2336 |
| (0.108, 0.068, −0.307) | 2.0399 | 2.0399 | 6.2328 | 6.2325 |

Over all the bands, weighted by how near each level is to its edge, the root mean square miss is 0.3 meV. The series doesn't overshoot the calculated edges.

### Valleys and band edges

A valley is a minimum of a band's distance from the gap. Minima with a barrier of under 15 meV between them count as one valley, which is placed at a point of symmetry if it holds one, and its depth is that of its lowest point. These lie within 0.3 eV of their edge. Copies are those that symmetry makes, less any that are joined in that way, and more copies or bands hold more carriers at the same energy.

| Carriers | k | Depth (eV) | Copies | Bands |
| --- | --- | --- | --- | --- |
| holes | (0, 0, 0.5) | 0.000 | 1 | 1 |
| holes | (0, 0, 0) | 0.029 | 1 | 1 |
| holes | (0, 0, 0) | 0.065 | 1 | 1 |
| electrons | (0, 0, 0.5) | 0.000 | 1 | 1 |
| electrons | (0, 0, 0.5) | 0.070 | 1 | 1 |
| electrons | (0, 0, 0.5) | 0.153 | 1 | 1 |
| electrons | (0, 0.5, 0) | 0.188 | 1 | 1 |

The highest valence band is 0.02 eV wide among the calculated points, and the lowest conduction band 0.14 eV.

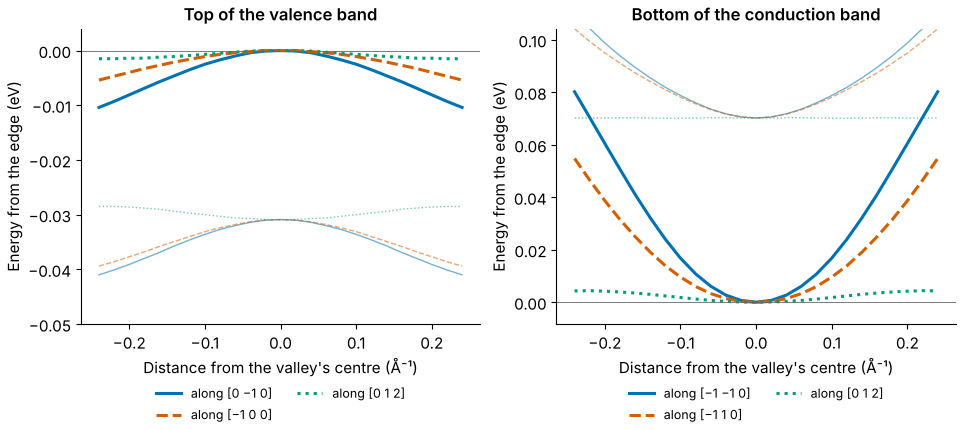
The interpolated bands of Cs15Na3Nb2V2AsPO24 (S236) near each edge, in r²SCAN, along the three principal axes of that side's conductivity. Thick lines are the band at the edge, and thin ones any of the next three that come into view. The two panels have their own scales.

The band at the holes' edge, in eV from that edge, through k = (0, 0, 0.5):

| Distance (Å⁻¹) | Along [0 −1 0] | Along [−1 0 0] | Along [0 1 2] |
| --- | --- | --- | --- |
| −0.24 | −0.0104 | −0.0054 | −0.0015 |
| −0.22 | −0.0093 | −0.0047 | −0.0015 |
| −0.20 | −0.0081 | −0.0040 | −0.0014 |
| −0.18 | −0.0069 | −0.0033 | −0.0014 |
| −0.16 | −0.0057 | −0.0027 | −0.0012 |
| −0.14 | −0.0046 | −0.0021 | −0.0011 |
| −0.12 | −0.0035 | −0.0016 | −0.0009 |
| −0.10 | −0.0025 | −0.0011 | −0.0007 |
| −0.08 | −0.0017 | −0.0007 | −0.0005 |
| −0.06 | −0.0010 | −0.0004 | −0.0003 |
| −0.04 | −0.0004 | −0.0002 | −0.0001 |
| −0.02 | −0.0001 | 0.0000 | 0.0000 |
| 0.00 | 0.0000 | 0.0000 | 0.0000 |
| 0.02 | −0.0001 | 0.0000 | 0.0000 |
| 0.04 | −0.0004 | −0.0002 | −0.0001 |
| 0.06 | −0.0010 | −0.0004 | −0.0003 |
| 0.08 | −0.0017 | −0.0007 | −0.0005 |
| 0.10 | −0.0025 | −0.0011 | −0.0007 |
| 0.12 | −0.0035 | −0.0016 | −0.0009 |
| 0.14 | −0.0046 | −0.0021 | −0.0011 |
| 0.16 | −0.0057 | −0.0027 | −0.0012 |
| 0.18 | −0.0069 | −0.0033 | −0.0014 |
| 0.20 | −0.0081 | −0.0040 | −0.0014 |
| 0.22 | −0.0093 | −0.0047 | −0.0015 |
| 0.24 | −0.0104 | −0.0054 | −0.0015 |

Its rise is its mean move away from the gap at ±0.04 Å⁻¹, and a parabola has m/mₑ = 3.81 eV Å² × k² over that rise. These masses are the fitted series' at this one point, and the next section's average over all the warm carriers.

| Along | Rise (meV) | Mass (mₑ) |
| --- | --- | --- |
| [0 −1 0] | 0.40 | 15 |
| [−1 0 0] | 0.20 | flat |
| [0 1 2] | 0.10 | flat |

The band at the electrons' edge, in eV from that edge, through k = (0, 0, 0.5):

| Distance (Å⁻¹) | Along [−1 −1 0] | Along [−1 1 0] | Along [0 1 2] |
| --- | --- | --- | --- |
| −0.24 | 0.0802 | 0.0548 | 0.0043 |
| −0.22 | 0.0704 | 0.0465 | 0.0044 |
| −0.20 | 0.0605 | 0.0387 | 0.0042 |
| −0.18 | 0.0507 | 0.0315 | 0.0039 |
| −0.16 | 0.0411 | 0.0250 | 0.0035 |
| −0.14 | 0.0322 | 0.0191 | 0.0030 |
| −0.12 | 0.0240 | 0.0139 | 0.0024 |
| −0.10 | 0.0168 | 0.0096 | 0.0018 |
| −0.08 | 0.0108 | 0.0060 | 0.0012 |
| −0.06 | 0.0061 | 0.0033 | 0.0007 |
| −0.04 | 0.0027 | 0.0014 | 0.0003 |
| −0.02 | 0.0007 | 0.0003 | 0.0001 |
| 0.00 | 0.0000 | 0.0000 | 0.0000 |
| 0.02 | 0.0007 | 0.0003 | 0.0001 |
| 0.04 | 0.0027 | 0.0014 | 0.0003 |
| 0.06 | 0.0061 | 0.0033 | 0.0007 |
| 0.08 | 0.0108 | 0.0060 | 0.0012 |
| 0.10 | 0.0168 | 0.0096 | 0.0018 |
| 0.12 | 0.0240 | 0.0139 | 0.0024 |
| 0.14 | 0.0322 | 0.0191 | 0.0030 |
| 0.16 | 0.0411 | 0.0250 | 0.0035 |
| 0.18 | 0.0507 | 0.0315 | 0.0039 |
| 0.20 | 0.0605 | 0.0387 | 0.0042 |
| 0.22 | 0.0704 | 0.0465 | 0.0044 |
| 0.24 | 0.0802 | 0.0548 | 0.0043 |

Its rises and masses are found in the same way. A rise that is smaller than the fit's miss gives only a rough mass.

| Along | Rise (meV) | Mass (mₑ) |
| --- | --- | --- |
| [−1 −1 0] | 2.70 | 2.3 |
| [−1 1 0] | 1.40 | 4.4 |
| [0 1 2] | 0.30 | 20 |

### Effective masses

The mass that counts for conduction averages over every valley and band that the carriers occupy. With one time τ between collisions, σ = ne²τ/m, so the calculated σ/τ and n give the tensor 1/m without any knowledge of τ.

For holes at 300 K, BoltzTraP2 returned these densities and conductivities, with σ/τ in 10¹⁶ S/(m s):

| Fermi level into the band (eV) | Holes per cm³ | xx | xy | xz | yy | yz | zz |
| --- | --- | --- | --- | --- | --- | --- | --- |
| −0.310 | 1.12×10¹⁶ | 0.0001 | 0.0000 | 0.0000 | 0.0003 | 0.0000 | 0.0000 |
| −0.290 | 2.42×10¹⁶ | 0.0003 | 0.0000 | 0.0000 | 0.0006 | 0.0000 | 0.0000 |
| −0.270 | 5.24×10¹⁶ | 0.0007 | 0.0000 | 0.0000 | 0.0013 | 0.0000 | 0.0000 |
| −0.250 | 1.14×10¹⁷ | 0.0015 | 0.0001 | 0.0000 | 0.0029 | 0.0000 | 0.0001 |
| −0.230 | 2.46×10¹⁷ | 0.0032 | 0.0001 | 0.0000 | 0.0063 | 0.0000 | 0.0002 |
| −0.210 | 5.34×10¹⁷ | 0.0069 | 0.0003 | −0.0001 | 0.0136 | 0.0001 | 0.0004 |
| −0.190 | 1.16×10¹⁸ | 0.0150 | 0.0006 | −0.0002 | 0.0294 | 0.0001 | 0.0008 |
| −0.170 | 2.51×10¹⁸ | 0.0324 | 0.0013 | −0.0004 | 0.0637 | 0.0003 | 0.0018 |
| −0.150 | 5.43×10¹⁸ | 0.0702 | 0.0027 | −0.0009 | 0.1378 | 0.0006 | 0.0040 |
| −0.130 | 1.17×10¹⁹ | 0.1516 | 0.0058 | −0.0020 | 0.2975 | 0.0014 | 0.0086 |
| −0.110 | 2.53×10¹⁹ | 0.3265 | 0.0123 | −0.0043 | 0.6394 | 0.0029 | 0.0185 |
| −0.090 | 5.44×10¹⁹ | 0.6979 | 0.0254 | −0.0090 | 1.3604 | 0.0062 | 0.0395 |

Between those rows, the 1.0×10¹⁷ holes per cm³ of a net doping of 10¹⁷ have this σ/τ, in the same unit:

```
    0.001294     0.000050    -0.000017
    0.000050     0.002543     0.000012
   -0.000017     0.000012     0.000073
```

Dividing by ne²/mₑ = 0.2818, also in that unit, gives 1/m in 1/mₑ:

```
    0.00459     0.00018    -0.00006
    0.00018     0.00903     0.00004
   -0.00006     0.00004     0.00026
```

Its principal masses are over 30 along [0 1 0], over 30 along [1 0 0] and over 30 along [0 1 2]. The conductivity mass of grains side by side is their harmonic mean, 216 mₑ, which says only that the band is flat and its carriers are localised. The Fermi level lies 0.253 eV from the edge, inside the gap, where one parabolic band of free electrons would hold 1.39×10¹⁵ per cm³. The density-of-states mass is therefore (1.00×10¹⁷/1.39×10¹⁵)^(2/3) = 17.3 mₑ.

With four different tenths of the k-points left out of the fit, though never the two at the edges, the conductivity mass is 216.2, 216.4, 216.3 and 216.4. Its largest change, 0.20 mₑ, is taken as the error from the sampling.

For electrons at 300 K, BoltzTraP2 returned these densities and conductivities, with σ/τ in 10¹⁶ S/(m s):

| Fermi level into the band (eV) | Electrons per cm³ | xx | xy | xz | yy | yz | zz |
| --- | --- | --- | --- | --- | --- | --- | --- |
| −0.260 | 1.13×10¹⁶ | 0.0076 | 0.0017 | 0.0000 | 0.0082 | 0.0000 | 0.0001 |
| −0.240 | 2.44×10¹⁶ | 0.0164 | 0.0036 | 0.0000 | 0.0179 | 0.0000 | 0.0001 |
| −0.220 | 5.30×10¹⁶ | 0.0356 | 0.0079 | 0.0000 | 0.0387 | 0.0000 | 0.0003 |
| −0.200 | 1.15×10¹⁷ | 0.0772 | 0.0170 | 0.0000 | 0.0839 | −0.0001 | 0.0006 |
| −0.180 | 2.49×10¹⁷ | 0.1673 | 0.0369 | −0.0001 | 0.1818 | −0.0002 | 0.0014 |
| −0.160 | 5.39×10¹⁷ | 0.3625 | 0.0799 | −0.0002 | 0.3939 | −0.0003 | 0.0029 |
| −0.140 | 1.17×10¹⁸ | 0.7848 | 0.1730 | −0.0004 | 0.8528 | −0.0007 | 0.0063 |
| −0.120 | 2.53×10¹⁸ | 1.6966 | 0.3738 | −0.0009 | 1.8437 | −0.0015 | 0.0136 |
| −0.100 | 5.45×10¹⁸ | 3.6564 | 0.8048 | −0.0019 | 3.9739 | −0.0033 | 0.0293 |
| −0.080 | 1.17×10¹⁹ | 7.8286 | 1.7194 | −0.0040 | 8.5104 | −0.0070 | 0.0621 |
| −0.060 | 2.49×10¹⁹ | 16.5340 | 3.6142 | −0.0081 | 17.9834 | −0.0145 | 0.1288 |
| −0.040 | 5.19×10¹⁹ | 33.9815 | 7.3550 | −0.0151 | 37.0003 | −0.0292 | 0.2551 |

Between those rows, the 1.0×10¹⁷ electrons per cm³ of a net doping of 10¹⁷ have this σ/τ, in the same unit:

```
    0.067254     0.014831    -0.000036
    0.014831     0.073076    -0.000060
   -0.000036    -0.000060     0.000543
```

Dividing by ne²/mₑ = 0.2818, also in that unit, gives 1/m in 1/mₑ:

```
    0.23866     0.05263    -0.00013
    0.05263     0.25932    -0.00021
   -0.00013    -0.00021     0.00193
```

Its principal masses are 3.3 along [1 1 0], 5.1 along [1 −1 0] and over 30 along [0 1 2]. The conductivity mass of grains side by side is their harmonic mean, 6.00 mₑ. The Fermi level lies 0.204 eV from the edge, inside the gap, where one parabolic band of free electrons would hold 9.54×10¹⁵ per cm³. The density-of-states mass is therefore (1.00×10¹⁷/9.54×10¹⁵)^(2/3) = 4.79 mₑ.

With four different tenths of the k-points left out of the fit, though never the two at the edges, the conductivity mass is 6.006, 6.000, 6.000 and 5.998. Its largest change, 0.0054 mₑ, is taken as the error from the sampling. BoltzTraP2's four fits and sums, for both carriers, took 20 s on 4 CPUs (Intel Xeon @ 2.80GHz).

Hotter carriers reach further from the edge, where a band is no longer a parabola and other valleys begin:

| Carriers | T (K) | Lightest | Middle | Heaviest | Conductivity mass | Density-of-states mass |
| --- | --- | --- | --- | --- | --- | --- |
| holes | 300 | over 30 | over 30 | over 30 | over 30 | 17.3 |
| holes | 600 | over 30 | over 30 | over 30 | over 30 | 11.8 |
| holes | 900 | over 30 | over 30 | over 30 | over 30 | 9.18 |
| electrons | 300 | 3.30 | 5.12 | over 30 | 6.00 | 4.79 |
| electrons | 600 | 7.11 | 9.88 | over 30 | 12.4 | 5.12 |
| electrons | 900 | 12.0 | 15.8 | over 30 | 20.3 | 5.10 |

### The undoped crystal

A band holds carriers as N = 2(m kT/2πħ²)^(3/2) levels at its edge would, with m the density-of-states mass above. Heat then excites nᵢ = √(N_c N_v) exp(−E_g/2kT) of each kind. The gap is 4.174 + 3.117 = 7.291 eV, with the correction from the dielectric-dependent hybrid of r²SCAN, and is kept at its value for atoms at rest.

| T (K) | N_c (per cm³) | N_v (per cm³) | E_g/2kT | nᵢ (per cm³) | Fermi level above the valence top (eV) |
| --- | --- | --- | --- | --- | --- |
| 300 | 2.63×10²⁰ | 1.80×10²¹ | 141.00 | 3.98×10⁻⁴¹ | 3.670 |
| 600 | 8.23×10²⁰ | 2.89×10²¹ | 70.50 | 3.71×10⁻¹⁰ | 3.678 |
| 900 | 1.50×10²¹ | 3.63×10²¹ | 47.00 | 9.02 | 3.680 |

### Limits

A mass's error bar is its largest change when a tenth of the k-points is left out of the fit. That covers the sampling alone, and not the functional or the model. No Boltzmann mobility is given for holes. The holes' conductivity mass is over 3 electron masses, so they would go only about an atomic spacing between collisions, and band transport doesn't describe them. No Boltzmann mobility is given for electrons. The electrons' conductivity mass is over 3 electron masses, so they would go only about an atomic spacing between collisions, and band transport doesn't describe them. Whether the crystal can be doped is a question for its defects.

## Thermoelectric transport in Cs15Na3Nb2V2AsPO24 (S236)

The bands are VASP's, in r²SCAN, with a Hubbard U where the polymorph has one.

The values are those of state S236, which stands for the polymorph. The bands, and any rates of scattering, are those of the calculation of the carriers.

### From the bands alone

The Seebeck coefficient S is the mean entropy that a carrier takes with it, over its charge. It depends on how the time between collisions changes with energy, and not on its size, so with few carriers, all of one kind, the bands nearly settle it. Rigid bands are filled to each doping. Two simple models show how much it hangs on the scattering: one time for all carriers, and a rate in proportion to the density of states, as sound waves give. σ/τ is the conductivity for each second of that one time. A mean S is tr(σS)/tr σ, in which each direction counts by its conductivity, so off-diagonal terms can put it outside the three entries shown. The second model's rate can turn the sign of S, which is that model's doing and no prediction. Where heat excites about as many carriers as the doping gives, electrons and holes cancel in S, which then hangs on the gap and on the ratio of their times.

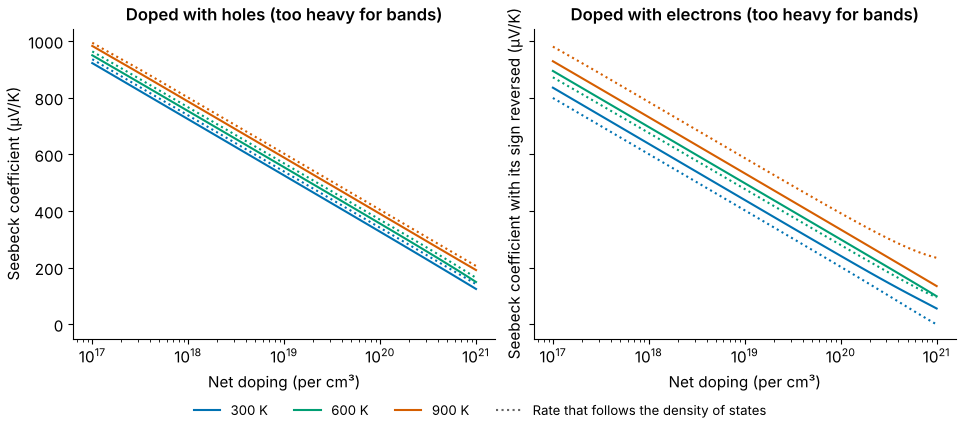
The Seebeck coefficient of Cs15Na3Nb2V2AsPO24 (S236) from its bands alone, for grains side by side. Solid lines give every carrier the same time between collisions, and dotted ones a rate of scattering in proportion to the density of states. Where the carriers are too heavy for bands, the values are only formal.

With holes, which are too heavy for band transport, so that these are formal values, BoltzTraP2's sums give the following, with S in μV/K:

| T (K) | Net doping per cm³ | Fermi level into the band (eV) | S xx | S yy | S zz | Mean S | Mean S in the second model | σ/τ (S/(m s)) |
| --- | --- | --- | --- | --- | --- | --- | --- | --- |
| 300 | 10¹⁷ | −0.253 | +955 | +906 | +941 | +922 | +936 | 1.30×10¹³ |
| 300 | 3×10¹⁷ | −0.225 | +860 | +811 | +847 | +828 | +841 | 3.91×10¹³ |
| 300 | 10¹⁸ | −0.194 | +757 | +707 | +743 | +724 | +738 | 1.30×10¹⁴ |
| 300 | 3×10¹⁸ | −0.165 | +662 | +612 | +648 | +629 | +643 | 3.91×10¹⁴ |
| 300 | 10¹⁹ | −0.134 | +558 | +509 | +544 | +525 | +539 | 1.30×10¹⁵ |
| 300 | 3×10¹⁹ | −0.106 | +464 | +414 | +450 | +431 | +444 | 3.88×10¹⁵ |
| 300 | 10²⁰ | −0.074 | +360 | +309 | +346 | +326 | +341 | 1.27×10¹⁶ |
| 300 | 3×10²⁰ | −0.044 | +266 | +212 | +251 | +231 | +246 | 3.60×10¹⁶ |
| 300 | 10²¹ | −0.006 | +165 | +99 | +147 | +124 | +141 | 9.94×10¹⁶ |
| 600 | 10¹⁷ | −0.531 | +974 | +931 | +973 | +950 | +964 | 7.24×10¹² |
| 600 | 3×10¹⁷ | −0.474 | +880 | +837 | +887 | +856 | +870 | 2.17×10¹³ |
| 600 | 10¹⁸ | −0.412 | +777 | +733 | +788 | +753 | +766 | 7.25×10¹³ |
| 600 | 3×10¹⁸ | −0.355 | +682 | +638 | +695 | +658 | +672 | 2.17×10¹⁴ |
| 600 | 10¹⁹ | −0.293 | +579 | +535 | +592 | +554 | +568 | 7.24×10¹⁴ |
| 600 | 3×10¹⁹ | −0.236 | +484 | +440 | +497 | +460 | +473 | 2.16×10¹⁵ |
| 600 | 10²⁰ | −0.173 | +379 | +335 | +393 | +355 | +369 | 7.13×10¹⁵ |
| 600 | 3×10²⁰ | −0.114 | +283 | +238 | +299 | +259 | +273 | 2.07×10¹⁶ |
| 600 | 10²¹ | −0.043 | +173 | +126 | +195 | +149 | +164 | 6.07×10¹⁶ |
| 900 | 10¹⁷ | −0.814 | +996 | +962 | +1125 | +983 | +994 | 5.34×10¹² |
| 900 | 3×10¹⁷ | −0.729 | +902 | +869 | +1033 | +890 | +903 | 1.60×10¹³ |
| 900 | 10¹⁸ | −0.636 | +798 | +766 | +931 | +786 | +800 | 5.35×10¹³ |
| 900 | 3×10¹⁸ | −0.550 | +704 | +671 | +837 | +692 | +706 | 1.60×10¹⁴ |
| 900 | 10¹⁹ | −0.457 | +600 | +568 | +733 | +588 | +602 | 5.34×10¹⁴ |
| 900 | 3×10¹⁹ | −0.372 | +505 | +473 | +639 | +494 | +508 | 1.60×10¹⁵ |
| 900 | 10²⁰ | −0.277 | +401 | +369 | +537 | +390 | +404 | 5.28×10¹⁵ |
| 900 | 3×10²⁰ | −0.189 | +306 | +274 | +446 | +295 | +309 | 1.54×10¹⁶ |
| 900 | 10²¹ | −0.085 | +199 | +170 | +358 | +191 | +206 | 4.67×10¹⁶ |

With four different tenths of the k-points left out of the fit, the mean S at 300 K and 10¹⁹ holes per cm³ is +525.4, +525.3, +525.4 and +525.5.

With electrons, which are too heavy for band transport, so that these are formal values, BoltzTraP2's sums give the following, with S in μV/K:

| T (K) | Net doping per cm³ | Fermi level into the band (eV) | S xx | S yy | S zz | Mean S | Mean S in the second model | σ/τ (S/(m s)) |
| --- | --- | --- | --- | --- | --- | --- | --- | --- |
| 300 | 10¹⁷ | −0.204 | −836 | −838 | −775 | −835 | −799 | 4.70×10¹⁴ |
| 300 | 3×10¹⁷ | −0.175 | −741 | −744 | −680 | −741 | −704 | 1.41×10¹⁵ |
| 300 | 10¹⁸ | −0.144 | −637 | −640 | −576 | −637 | −601 | 4.69×10¹⁵ |
| 300 | 3×10¹⁸ | −0.116 | −543 | −545 | −482 | −542 | −506 | 1.41×10¹⁶ |
| 300 | 10¹⁹ | −0.084 | −439 | −442 | −378 | −439 | −402 | 4.67×10¹⁶ |
| 300 | 3×10¹⁹ | −0.055 | −345 | −347 | −284 | −344 | −307 | 1.39×10¹⁷ |
| 300 | 10²⁰ | −0.021 | −242 | −244 | −183 | −241 | −203 | 4.45×10¹⁷ |
| 300 | 3×10²⁰ | +0.014 | −150 | −152 | −97 | −150 | −105 | 1.19×10¹⁸ |
| 300 | 10²¹ | +0.064 | −56 | −57 | −18 | −55 | +1 | 2.64×10¹⁸ |
| 600 | 10¹⁷ | −0.466 | −895 | −896 | −921 | −895 | −872 | 2.28×10¹⁴ |
| 600 | 3×10¹⁷ | −0.409 | −801 | −802 | −833 | −800 | −779 | 6.84×10¹⁴ |
| 600 | 10¹⁸ | −0.347 | −697 | −698 | −732 | −696 | −676 | 2.28×10¹⁵ |
| 600 | 3×10¹⁸ | −0.290 | −602 | −603 | −638 | −602 | −581 | 6.83×10¹⁵ |
| 600 | 10¹⁹ | −0.228 | −498 | −499 | −535 | −498 | −478 | 2.27×10¹⁶ |
| 600 | 3×10¹⁹ | −0.171 | −404 | −405 | −442 | −403 | −383 | 6.75×10¹⁶ |
| 600 | 10²⁰ | −0.107 | −300 | −301 | −344 | −299 | −280 | 2.19×10¹⁷ |
| 600 | 3×10²⁰ | −0.046 | −205 | −206 | −266 | −204 | −187 | 6.05×10¹⁷ |
| 600 | 10²¹ | +0.029 | −99 | −99 | −228 | −99 | −95 | 1.53×10¹⁸ |
| 900 | 10¹⁷ | −0.746 | −929 | −928 | −1151 | −929 | −981 | 1.39×10¹⁴ |
| 900 | 3×10¹⁷ | −0.661 | −835 | −834 | −1060 | −835 | −888 | 4.16×10¹⁴ |
| 900 | 10¹⁸ | −0.567 | −731 | −730 | −957 | −731 | −785 | 1.39×10¹⁵ |
| 900 | 3×10¹⁸ | −0.482 | −636 | −636 | −863 | −637 | −690 | 4.16×10¹⁵ |
| 900 | 10¹⁹ | −0.388 | −533 | −532 | −760 | −533 | −587 | 1.38×10¹⁶ |
| 900 | 3×10¹⁹ | −0.303 | −438 | −437 | −667 | −438 | −493 | 4.13×10¹⁶ |
| 900 | 10²⁰ | −0.208 | −334 | −333 | −567 | −334 | −392 | 1.35×10¹⁷ |
| 900 | 3×10²⁰ | −0.120 | −239 | −238 | −483 | −239 | −305 | 3.81×10¹⁷ |
| 900 | 10²¹ | −0.014 | −134 | −132 | −409 | −135 | −234 | 1.04×10¹⁸ |

With four different tenths of the k-points left out of the fit, the mean S at 300 K and 10¹⁹ electrons per cm³ is −438.7, −438.6, −438.5 and −438.4.

### Limits

The error bar on a Seebeck coefficient from the bands alone is its largest change when a tenth of the k-points is left out of the fit. That covers the sampling alone, and not the functional or the model. No power factor is given for holes. The holes' conductivity mass is over 3 electron masses, so they would go only about an atomic spacing between collisions, and band transport doesn't describe them. No power factor is given for electrons. The electrons' conductivity mass is over 3 electron masses, so they would go only about an atomic spacing between collisions, and band transport doesn't describe them. The holes are so heavy that they may hop, and the Seebeck coefficient of a band then doesn't apply. The electrons are so heavy that they may hop, and the Seebeck coefficient of a band then doesn't apply. The bands are taken as rigid, and as they are at 0 K. Whether the crystal can be doped so far, or survives these temperatures, isn't decided here.
